# Simulated properties of In3Ag3N4O16, polymorph S5

The nominal charges in In3Ag3N4O16 are In +3, Ag +1, N +5 and O -2. A structure search gave the polymorphs and their orderings their names. “The learned potential” is the interatomic potential of that search. Our DFT code, like VASP, is a plane-wave DFT code. These logs supplement a report on the compound, whose other calculations supply the inputs that aren't derived here.

S5, an ordered state, as relaxed in r²SCAN+rVV10 with no U, in fractional coordinates:
P1; a 6.011, b 10.357, c 11.982, α 65.1, β 77.9, γ 88.4
In 0.687 0.629 0.737
In 0.752 0.290 0.836
In 0.285 0.136 0.767
In 0.685 0.934 0.837
In 0.179 0.854 0.726
In 0.226 0.480 0.760
Ag 0.563 0.723 0.386
Ag 0.954 0.258 0.574
Ag 0.320 0.034 0.107
Ag 0.300 0.455 0.248
Ag 0.734 0.018 0.535
Ag 0.820 0.509 0.027
N 0.514 0.388 0.494
N 0.601 0.757 0.122
N 0.147 0.777 0.025
N 0.012 0.685 0.480
N 0.291 0.962 0.429
N 0.320 0.369 0.039
N 0.851 0.126 0.073
N 0.821 0.309 0.304
O 0.883 0.473 0.851
O 0.532 0.262 0.576
O 0.547 0.116 0.864
O 0.541 0.651 0.224
O 0.329 0.421 0.461
O 0.266 0.321 0.966
O 0.685 0.472 0.448
O 0.621 0.739 0.020
O 0.572 0.446 0.720
O 0.095 0.315 0.726
O 0.100 0.732 0.948
O 0.157 0.653 0.548
O 0.100 0.701 0.138
O 0.054 0.692 0.374
O 0.957 0.121 0.972
O 0.814 0.716 0.525
O 0.009 0.034 0.749
O 0.491 0.925 0.434
O 0.352 0.680 0.728
O 0.413 0.493 0.993
O 0.170 0.986 0.519
O 0.642 0.876 0.116
O 0.204 0.973 0.341
O 0.281 0.292 0.153
O 0.462 0.977 0.716
O 0.833 0.789 0.760
O 0.918 0.069 0.171
O 0.940 0.235 0.381
O 0.671 0.194 0.067
O 0.912 0.428 0.217
O 0.245 0.900 0.981
O 0.625 0.268 0.313
In has 5 or 6 O at 2.04–2.45 Å (uncounted ones from 2.53); Ag has 4 to 8 O at 2.24–2.88 Å (uncounted ones from 2.89); N has 3 O at 1.21–1.29 Å.
By those neighbours, the In polyhedra share corners and edges with one another and form sheets; the Ag polyhedra share corners and edges with one another and form isolated groups and sheets; no two N share an anion. All the bonds between cations and anions together form a three-dimensional network.

A calculation below may use another cell or other axes, or relax the structure again.

## Charges and bonding of In3Ag3N4O16 in polymorph S5

It is one ordered structure, in space group P1.

Bader's analysis divides space at the surfaces across which the electron density has no gradient, so that each nucleus has a basin. The basins were found in the density of all electrons, rebuilt from the projector-augmented waves, with the weights of Yu and Trinkle in critic2. The smooth valence density was then added up in them, since a grid can't resolve the cusps at the nuclei.

The cell has 52 atoms, and these vectors in Å, which fix the axes x, y and z and all fractional coordinates: a₁ = (6.0112, 0.0029, 0.0036); a₂ = (0.2886, 10.3527, -0.0128); a₃ = (2.5009, 4.9839, 10.6056). The density is that of r²SCAN+rVV10 in VASP at 600 eV, on a 3×2×2 mesh of k-points, and is tabulated on a grid of 90×150×180 points.

```
       N       E                     dE             d eps       ncg     rms          rms(c)
DAV:   1    -0.539465501441E+03   -0.53947E+03   -0.10256E+01  7432   0.240E+01    0.405E+00
DAV:   2    -0.539445213461E+03    0.20288E-01   -0.99703E-01  8256   0.101E+01    0.356E+00
DAV:   3    -0.539460014803E+03   -0.14801E-01   -0.22155E-01  8280   0.361E+00    0.258E+00
DAV:   4    -0.539465966621E+03   -0.59518E-02   -0.42598E-02  8208   0.230E+00    0.347E-01
DAV:   5    -0.539465125817E+03    0.84080E-03   -0.11542E-02  7872   0.105E+00    0.175E-01
DAV:   6    -0.539465544121E+03   -0.41830E-03   -0.42146E-03  8320   0.442E-01    0.130E-01
DAV:   7    -0.539465624281E+03   -0.80160E-04   -0.92279E-04  7688   0.234E-01    0.630E-02
DAV:   8    -0.539465639034E+03   -0.14754E-04   -0.24545E-04  5544   0.125E-01    0.204E-02
DAV:   9    -0.539465651367E+03   -0.12333E-04   -0.70711E-05  3944   0.896E-02
   1 F= -.53946565E+03 E0= -.53946565E+03  d E =-.647130E-12
```

This is critic2's table, with the atoms in order of atomic number. Volumes are in bohr³, each of 0.14818 Å³. The last column has the valence electrons in each basin, and the columns cp, ncp and mult, which label the sites, aren't used. Nor are Pop and Lap, the sums of the whole density and its Laplacian, which the cusps spoil.

```
* Integrated atomic properties
# Integrable properties 1 to 4
# Id   cp   ncp   Name  Z   mult     Volume            Pop             Lap          electrons
  1    1    1      N    7   --   3.53788331E+01  6.06685740E+00 -4.94894233E-01  4.03684040E+00
  2    2    2      N    7   --   3.57036554E+01  6.03140266E+00  6.76569157E-01  4.03168913E+00
  3    3    3      N    7   --   3.67712445E+01  6.01842292E+00 -1.17302927E-01  4.03151651E+00
  4    4    4      N    7   --   3.77069056E+01  6.03922424E+00 -8.93606118E-02  4.03077116E+00
  5    5    5      N    7   --   3.86970105E+01  6.03296974E+00  2.09983440E-02  4.02960355E+00
  6    6    6      N    7   --   3.51376535E+01  6.04350608E+00  1.16204855E-02  4.04777594E+00
  7    7    7      N    7   --   3.52579774E+01  6.03132688E+00 -2.02838952E-01  4.03084941E+00
  8    8    8      N    7   --   3.66809696E+01  6.04152271E+00  3.34696721E-01  4.04172488E+00
  9    9    9      O    8   --   8.64855985E+01  9.21242745E+00  6.73014199E+00  7.22599421E+00
  10   10   10     O    8   --   8.09361887E+01  8.68303290E+00 -1.51622159E+00  6.65684029E+00
  11   11   11     O    8   --   8.93040449E+01  9.19855040E+00 -3.65007956E-01  7.21540223E+00
  12   12   12     O    8   --   8.13401057E+01  8.51658820E+00  6.15293812E-01  6.53582975E+00
  13   13   13     O    8   --   8.66484023E+01  8.57447889E+00  3.34280641E-01  6.56935558E+00
  14   14   14     O    8   --   8.22265874E+01  8.77108877E+00 -6.90436651E-02  6.66122147E+00
  15   15   15     O    8   --   9.00780650E+01  8.50321710E+00  4.42067168E-02  6.53356163E+00
  16   16   16     O    8   --   8.02172429E+01  8.63421219E+00 -9.60745602E-01  6.63546153E+00
  17   17   17     O    8   --   9.96586396E+01  9.21598395E+00 -1.89467740E+00  7.24365869E+00
  18   18   18     O    8   --   8.89058205E+01  9.20280401E+00 -1.58084315E+00  7.22515400E+00
  19   19   19     O    8   --   8.39182181E+01  8.63679200E+00  3.12351158E-01  6.63946662E+00
  20   20   20     O    8   --   8.89504073E+01  8.65817726E+00  8.75032146E-01  6.63275863E+00
  21   21   21     O    8   --   9.71304377E+01  8.61194636E+00  7.75864669E-01  6.51578050E+00
  22   22   22     O    8   --   1.02876688E+02  8.50076174E+00 -1.48355345E+00  6.47681852E+00
  23   23   23     O    8   --   8.02988355E+01  8.77019218E+00  3.53502692E-01  6.64612865E+00
  24   24   24     O    8   --   8.53645057E+01  8.62538696E+00 -4.30782424E+00  6.65091861E+00
  25   25   25     O    8   --   8.82061754E+01  9.28476217E+00  1.54718875E+00  7.24632583E+00
  26   26   26     O    8   --   9.22663486E+01  8.63275897E+00 -3.46305510E+00  6.57521311E+00
  27   27   27     O    8   --   9.92665705E+01  9.28619867E+00 -7.86746546E-02  7.24520999E+00
  28   28   28     O    8   --   8.81239883E+01  8.68214885E+00 -2.72799623E+00  6.59945286E+00
  29   29   29     O    8   --   9.07698136E+01  8.62643866E+00 -4.62652987E-01  6.65268099E+00
  30   30   30     O    8   --   9.17726788E+01  8.55587859E+00  1.08753503E+00  6.56216637E+00
  31   31   31     O    8   --   9.86435689E+01  8.49448735E+00 -4.30012273E-01  6.52160487E+00
  32   32   32     O    8   --   8.71982756E+01  8.48730633E+00 -7.73495073E+00  6.51270235E+00
  33   33   33     O    8   --   8.51603829E+01  9.19911192E+00  4.62311224E-01  7.23416870E+00
  34   34   34     O    8   --   9.45494698E+01  9.27772097E+00 -7.47479636E-01  7.25296325E+00
  35   35   35     O    8   --   1.06136575E+02  8.46403205E+00 -8.72254267E-02  6.49077430E+00
  36   36   36     O    8   --   8.47154285E+01  8.56139983E+00 -4.29070959E+00  6.59262926E+00
  37   37   37     O    8   --   8.70999028E+01  8.62300305E+00  4.57440862E-01  6.61730510E+00
  38   38   38     O    8   --   8.11463814E+01  8.62281119E+00  8.58647666E-01  6.58124070E+00
  39   39   39     O    8   --   7.90074112E+01  8.65376620E+00 -4.39970903E+00  6.63860383E+00
  40   40   40     O    8   --   1.02727793E+02  8.51372513E+00  9.45734059E-01  6.53570531E+00
  41   41   41     Ag   47  --   1.36984423E+02  4.45287710E+01  2.77320571E+00  1.82174496E+01
  42   42   42     Ag   47  --   1.33869353E+02  4.52526458E+01  6.21560696E+00  1.82999937E+01
  43   43   43     Ag   47  --   1.27731698E+02  4.63966577E+01  1.02096852E+01  1.81986264E+01
  44   44   44     Ag   47  --   1.29821769E+02  4.62124596E+01  3.45058080E-01  1.82020851E+01
  45   45   45     Ag   47  --   1.33858856E+02  4.60531361E+01  6.81394659E+00  1.82784243E+01
  46   46   46     Ag   47  --   1.33645800E+02  4.53770738E+01 -5.50607615E+00  1.82714946E+01
  47   47   47     In   49  --   8.72206588E+01  4.55012911E+01  2.54257529E+00  1.10742502E+01
  48   48   48     In   49  --   8.37264226E+01  4.52795564E+01 -2.03217945E-01  1.10686101E+01
  49   49   49     In   49  --   8.31654591E+01  4.53722545E+01 -1.07244384E+00  1.10504739E+01
  50   50   50     In   49  --   8.69593370E+01  4.54002149E+01 -7.69709395E-02  1.10568679E+01
  51   51   51     In   49  --   8.12677835E+01  4.71551844E+01 -1.10133862E+00  1.10191816E+01
  52   52   52     In   49  --   8.52557771E+01  4.63808345E+01  1.21332982E-01  1.10586772E+01
------------------------------------------------------------------------------------------------
  Sum                            4.45597214E+03  8.77496503E+02 -7.05407954E-14  4.24000003E+02
```

critic2 took 10.3 s, reading the grids included, with 16 threads (Intel(R) Xeon(R) Processor).

The basins hold 424.000 of the cell's 424 valence electrons, and fill 660.31 of its 660.31 Å³. An atom's charge is the valence count that the calculation gives it, less the electrons N in its basin. Its radius is that of a sphere of the basin's volume.

| Site | Atoms | Fractional position | Valence | N | Charge (e) | Volume (Å³) | Radius (Å) |
| --- | --- | --- | --- | --- | --- | --- | --- |
| In1 | 1 | 0.687 0.629 0.737 | 13 | 11.074 | +1.926 | 12.92 | 1.46 |
| In2 | 1 | 0.752 0.290 0.836 | 13 | 11.069 | +1.931 | 12.41 | 1.44 |
| In3 | 1 | 0.285 0.136 0.767 | 13 | 11.050 | +1.950 | 12.32 | 1.43 |
| In4 | 1 | 0.685 0.934 0.837 | 13 | 11.057 | +1.943 | 12.89 | 1.45 |
| In5 | 1 | 0.179 0.854 0.726 | 13 | 11.019 | +1.981 | 12.04 | 1.42 |
| In6 | 1 | 0.226 0.480 0.760 | 13 | 11.059 | +1.941 | 12.63 | 1.44 |
| Ag1 | 1 | 0.563 0.723 0.386 | 19 | 18.217 | +0.783 | 20.30 | 1.69 |
| Ag2 | 1 | 0.954 0.258 0.574 | 19 | 18.300 | +0.700 | 19.84 | 1.68 |
| Ag3 | 1 | 0.320 0.034 0.107 | 19 | 18.199 | +0.801 | 18.93 | 1.65 |
| Ag4 | 1 | 0.300 0.455 0.248 | 19 | 18.202 | +0.798 | 19.24 | 1.66 |
| Ag5 | 1 | 0.734 0.018 0.535 | 19 | 18.278 | +0.722 | 19.84 | 1.68 |
| Ag6 | 1 | 0.820 0.509 0.027 | 19 | 18.271 | +0.729 | 19.80 | 1.68 |
| N1 | 1 | 0.514 0.388 0.494 | 5 | 4.037 | +0.963 | 5.24 | 1.08 |
| N2 | 1 | 0.601 0.757 0.122 | 5 | 4.032 | +0.968 | 5.29 | 1.08 |
| N3 | 1 | 0.147 0.777 0.025 | 5 | 4.032 | +0.968 | 5.45 | 1.09 |
| N4 | 1 | 0.012 0.685 0.480 | 5 | 4.031 | +0.969 | 5.59 | 1.10 |
| N5 | 1 | 0.291 0.962 0.429 | 5 | 4.030 | +0.970 | 5.73 | 1.11 |
| N6 | 1 | 0.320 0.369 0.039 | 5 | 4.048 | +0.952 | 5.21 | 1.08 |
| N7 | 1 | 0.851 0.126 0.073 | 5 | 4.031 | +0.969 | 5.22 | 1.08 |
| N8 | 1 | 0.821 0.309 0.304 | 5 | 4.042 | +0.958 | 5.44 | 1.09 |
| O1 | 1 | 0.883 0.473 0.851 | 6 | 7.226 | -1.226 | 12.82 | 1.45 |
| O2 | 1 | 0.532 0.262 0.576 | 6 | 6.657 | -0.657 | 11.99 | 1.42 |
| O3 | 1 | 0.547 0.116 0.864 | 6 | 7.215 | -1.215 | 13.23 | 1.47 |
| O4 | 1 | 0.541 0.651 0.224 | 6 | 6.536 | -0.536 | 12.05 | 1.42 |
| O5 | 1 | 0.329 0.421 0.461 | 6 | 6.569 | -0.569 | 12.84 | 1.45 |
| O6 | 1 | 0.266 0.321 0.966 | 6 | 6.661 | -0.661 | 12.18 | 1.43 |
| O7 | 1 | 0.685 0.472 0.448 | 6 | 6.534 | -0.534 | 13.35 | 1.47 |
| O8 | 1 | 0.621 0.739 0.020 | 6 | 6.636 | -0.636 | 11.89 | 1.42 |
| O9 | 1 | 0.572 0.446 0.720 | 6 | 7.244 | -1.244 | 14.77 | 1.52 |
| O10 | 1 | 0.095 0.315 0.726 | 6 | 7.225 | -1.225 | 13.17 | 1.47 |
| O11 | 1 | 0.100 0.732 0.948 | 6 | 6.639 | -0.639 | 12.44 | 1.44 |
| O12 | 1 | 0.157 0.653 0.548 | 6 | 6.633 | -0.633 | 13.18 | 1.47 |
| O13 | 1 | 0.100 0.701 0.138 | 6 | 6.516 | -0.516 | 14.39 | 1.51 |
| O14 | 1 | 0.054 0.692 0.374 | 6 | 6.477 | -0.477 | 15.24 | 1.54 |
| O15 | 1 | 0.957 0.121 0.972 | 6 | 6.646 | -0.646 | 11.90 | 1.42 |
| O16 | 1 | 0.814 0.716 0.525 | 6 | 6.651 | -0.651 | 12.65 | 1.45 |
| O17 | 1 | 0.009 0.034 0.749 | 6 | 7.246 | -1.246 | 13.07 | 1.46 |
| O18 | 1 | 0.491 0.925 0.434 | 6 | 6.575 | -0.575 | 13.67 | 1.48 |
| O19 | 1 | 0.352 0.680 0.728 | 6 | 7.245 | -1.245 | 14.71 | 1.52 |
| O20 | 1 | 0.413 0.493 0.993 | 6 | 6.599 | -0.599 | 13.06 | 1.46 |
| O21 | 1 | 0.170 0.986 0.519 | 6 | 6.653 | -0.653 | 13.45 | 1.48 |
| O22 | 1 | 0.642 0.876 0.116 | 6 | 6.562 | -0.562 | 13.60 | 1.48 |
| O23 | 1 | 0.204 0.973 0.341 | 6 | 6.522 | -0.522 | 14.62 | 1.52 |
| O24 | 1 | 0.281 0.292 0.153 | 6 | 6.513 | -0.513 | 12.92 | 1.46 |
| O25 | 1 | 0.462 0.977 0.716 | 6 | 7.234 | -1.234 | 12.62 | 1.44 |
| O26 | 1 | 0.833 0.789 0.760 | 6 | 7.253 | -1.253 | 14.01 | 1.50 |
| O27 | 1 | 0.918 0.069 0.171 | 6 | 6.491 | -0.491 | 15.73 | 1.55 |
| O28 | 1 | 0.940 0.235 0.381 | 6 | 6.593 | -0.593 | 12.55 | 1.44 |
| O29 | 1 | 0.671 0.194 0.067 | 6 | 6.617 | -0.617 | 12.91 | 1.46 |
| O30 | 1 | 0.912 0.428 0.217 | 6 | 6.581 | -0.581 | 12.02 | 1.42 |
| O31 | 1 | 0.245 0.900 0.981 | 6 | 6.639 | -0.639 | 11.71 | 1.41 |
| O32 | 1 | 0.625 0.268 0.313 | 6 | 6.536 | -0.536 | 15.22 | 1.54 |

For an error bar the charges were found again in r²SCAN with lighter settings: 500 eV, a 2×1×1 mesh, a grid of 72×128×144 points and no rVV10.

```
* Integrated atomic properties
# Integrable properties 1 to 4
# Id   cp   ncp   Name  Z   mult     Volume            Pop             Lap          electrons
  1    1    1      N    7   --   3.52492400E+01  6.04934663E+00 -7.95957195E-01  4.01848421E+00
  2    2    2      N    7   --   3.56728861E+01  5.98941995E+00  4.97667840E-01  4.01780661E+00
  3    3    3      N    7   --   3.66343019E+01  5.96990566E+00 -4.06764130E-01  4.01846880E+00
  4    4    4      N    7   --   3.75559989E+01  6.04905679E+00  1.03060389E+00  4.01063835E+00
  5    5    5      N    7   --   3.86098430E+01  6.08050838E+00 -2.33294007E-02  4.01347076E+00
  6    6    6      N    7   --   3.51956154E+01  6.06187951E+00 -4.65000726E-01  4.03731531E+00
  7    7    7      N    7   --   3.51267540E+01  6.00243776E+00 -3.14336704E-01  4.01559741E+00
  8    8    8      N    7   --   3.66028009E+01  6.01679490E+00  1.33277017E+00  4.03103454E+00
  9    9    9      O    8   --   8.64199278E+01  9.14684207E+00  2.50622723E+01  7.22784672E+00
  10   10   10     O    8   --   8.09362267E+01  8.60684344E+00  1.92489766E+00  6.65984055E+00
  11   11   11     O    8   --   8.93138054E+01  9.16164794E+00 -1.09653409E+00  7.21682968E+00
  12   12   12     O    8   --   8.13873161E+01  8.54043223E+00  1.04303703E+00  6.54310709E+00
  13   13   13     O    8   --   8.65664738E+01  8.53517392E+00  2.15020124E-01  6.57385296E+00
  14   14   14     O    8   --   8.22160403E+01  8.84973579E+00  7.95949903E-01  6.66459394E+00
  15   15   15     O    8   --   9.03299638E+01  8.48089132E+00  4.66240803E+00  6.54420956E+00
  16   16   16     O    8   --   8.02442934E+01  8.58718418E+00 -2.94913688E-01  6.63725901E+00
  17   17   17     O    8   --   9.96823018E+01  9.28627942E+00 -6.43550066E-01  7.24551048E+00
  18   18   18     O    8   --   8.89830191E+01  9.21282802E+00 -2.40550384E-01  7.22852349E+00
  19   19   19     O    8   --   8.38846097E+01  8.60384783E+00  4.13286297E-01  6.64201947E+00
  20   20   20     O    8   --   8.89653234E+01  8.59728929E+00 -6.90786510E-01  6.64074407E+00
  21   21   21     O    8   --   9.70668349E+01  8.57796144E+00  3.15521865E-01  6.52000892E+00
  22   22   22     O    8   --   1.02927054E+02  8.46876605E+00 -5.51215153E-01  6.48427866E+00
  23   23   23     O    8   --   8.02068558E+01  8.66176830E+00  1.42548884E-01  6.64987443E+00
  24   24   24     O    8   --   8.54043673E+01  8.57578984E+00 -5.02707267E+00  6.65546927E+00
  25   25   25     O    8   --   8.83208974E+01  9.20522149E+00 -4.62035045E-01  7.25052624E+00
  26   26   26     O    8   --   9.23393226E+01  8.51695682E+00  1.83028449E+00  6.58179700E+00
  27   27   27     O    8   --   9.93721273E+01  9.28049383E+00  1.09163701E+00  7.24800913E+00
  28   28   28     O    8   --   8.81008053E+01  8.65389724E+00  7.06421876E+00  6.60222579E+00
  29   29   29     O    8   --   9.07189935E+01  8.73598286E+00  2.95411146E+00  6.65357613E+00
  30   30   30     O    8   --   9.20027506E+01  8.60008085E+00 -1.18195053E+00  6.56880052E+00
  31   31   31     O    8   --   9.86754467E+01  8.48899240E+00  7.82758302E-01  6.53099997E+00
  32   32   32     O    8   --   8.73160068E+01  8.48732103E+00 -2.43605664E+00  6.51652951E+00
  33   33   33     O    8   --   8.50227019E+01  9.30340857E+00  4.41154345E-01  7.23678690E+00
  34   34   34     O    8   --   9.48112910E+01  9.26358833E+00 -1.48184414E+00  7.25742898E+00
  35   35   35     O    8   --   1.06024340E+02  8.50149810E+00 -1.02324068E+00  6.49783042E+00
  36   36   36     O    8   --   8.47451470E+01  8.62864437E+00  2.71363868E+00  6.59403916E+00
  37   37   37     O    8   --   8.70884144E+01  8.55829624E+00  2.41234901E+01  6.62007881E+00
  38   38   38     O    8   --   8.10776621E+01  8.57540726E+00 -1.07319967E+01  6.58511642E+00
  39   39   39     O    8   --   7.91632863E+01  8.58970501E+00 -1.24991902E+00  6.64371863E+00
  40   40   40     O    8   --   1.02950227E+02  8.60221081E+00  3.50274322E+00  6.54333342E+00
  41   41   41     Ag   47  --   1.36913814E+02  4.38111316E+01 -3.72493666E+00  1.82152677E+01
  42   42   42     Ag   47  --   1.33629762E+02  4.45522612E+01 -5.61909736E+00  1.82972082E+01
  43   43   43     Ag   47  --   1.27991734E+02  4.46913052E+01  2.64476461E+00  1.81995875E+01
  44   44   44     Ag   47  --   1.29745285E+02  4.42580526E+01 -2.51337889E-01  1.82011455E+01
  45   45   45     Ag   47  --   1.33761719E+02  4.67164252E+01  5.16730123E+00  1.82759613E+01
  46   46   46     Ag   47  --   1.33328079E+02  9.39215024E+01 -5.73352510E+01  1.82663736E+01
  47   47   47     In   49  --   8.71929108E+01  4.45929537E+01  1.69147128E+00  1.10719602E+01
  48   48   48     In   49  --   8.38460975E+01  4.57470488E+01  1.84884310E+00  1.10674842E+01
  49   49   49     In   49  --   8.31956650E+01  4.43275167E+01 -3.05989905E-01  1.10483880E+01
  50   50   50     In   49  --   8.68814135E+01  4.45812386E+01  2.08629456E+00  1.10540861E+01
  51   51   51     In   49  --   8.13340233E+01  4.55043339E+01  7.18109759E-01  1.10179855E+01
  52   52   52     In   49  --   8.52403599E+01  4.49090278E+01  2.56861429E-01  1.10569715E+01
------------------------------------------------------------------------------------------------
  Sum                            4.45597214E+03  9.15717134E+02 -2.53055910E-11  4.24000001E+02
```

critic2 took 3.6 s, reading the grids included, with 16 threads (Intel(R) Xeon(R) Processor).

Then they were found with those settings in the hybrid HSE06.

```
       N       E                     dE             d eps       ncg     rms          rms(c)
DAV:   1    -0.349787661089E+03   -0.34979E+03   -0.46600E+00  1712   0.170E+01    0.184E+00
DAV:   2    -0.349883123644E+03   -0.95463E-01   -0.65361E-01  1848   0.521E+00    0.131E+00
DAV:   3    -0.349881668046E+03    0.14556E-02   -0.11039E-01  1656   0.220E+00    0.921E-01
DAV:   4    -0.349880326192E+03    0.13419E-02   -0.32752E-02  1560   0.151E+00    0.626E-01
DAV:   5    -0.349880106464E+03    0.21973E-03   -0.12919E-02  1264   0.820E-01    0.483E-01
DAV:   6    -0.349879589095E+03    0.51737E-03   -0.17432E-03   632   0.746E-01    0.351E-01
DAV:   7    -0.349879262504E+03    0.32659E-03   -0.11951E-03   608   0.531E-01    0.272E-01
DAV:   8    -0.349879110156E+03    0.15235E-03   -0.99442E-04   608   0.597E-01    0.198E-01
DAV:   9    -0.349879053748E+03    0.56409E-04   -0.88044E-04   560   0.464E-01    0.156E-01
DAV:  10    -0.349879049177E+03    0.45707E-05   -0.76760E-04   560   0.532E-01    0.112E-01
DAV:  11    -0.349879070730E+03   -0.21553E-04   -0.70150E-04   560   0.415E-01    0.920E-02
DAV:  12    -0.349879101931E+03   -0.31201E-04   -0.58764E-04   560   0.475E-01    0.646E-02
DAV:  13    -0.349879138773E+03   -0.36841E-04   -0.54623E-04   536   0.363E-01    0.573E-02
DAV:  14    -0.349879174044E+03   -0.35271E-04   -0.45379E-04   512   0.426E-01
   1 F= -.34987917E+03 E0= -.34987917E+03  d E =-.262084E-67
```

```
* Integrated atomic properties
# Integrable properties 1 to 4
# Id   cp   ncp   Name  Z   mult     Volume            Pop             Lap          electrons
  1    1    1      N    7   --   3.49622267E+01  6.03564392E+00 -7.52251005E-01  4.00482514E+00
  2    2    2      N    7   --   3.53670757E+01  5.97548842E+00  7.54818447E-01  4.00395272E+00
  3    3    3      N    7   --   3.63292071E+01  5.95798171E+00 -3.84805939E-01  4.00653990E+00
  4    4    4      N    7   --   3.72733650E+01  6.03628142E+00  1.18272413E+00  3.99793643E+00
  5    5    5      N    7   --   3.82753156E+01  6.06826071E+00  2.95441858E-03  4.00128439E+00
  6    6    6      N    7   --   3.49682547E+01  6.05013746E+00 -6.00731445E-01  4.02556830E+00
  7    7    7      N    7   --   3.48490122E+01  5.99022058E+00 -2.99638122E-01  4.00338564E+00
  8    8    8      N    7   --   3.62855555E+01  6.00547687E+00  8.46484663E-01  4.01973768E+00
  9    9    9      O    8   --   8.67693358E+01  9.16140804E+00  1.91928676E+01  7.24170287E+00
  10   10   10     O    8   --   8.13424699E+01  8.61479241E+00  1.31110702E+00  6.66772598E+00
  11   11   11     O    8   --   8.97702084E+01  9.17689820E+00 -8.02593026E-01  7.23149920E+00
  12   12   12     O    8   --   8.16451138E+01  8.54394166E+00  1.22385357E+00  6.54672505E+00
  13   13   13     O    8   --   8.69358995E+01  8.54033846E+00  4.65390053E-01  6.57904813E+00
  14   14   14     O    8   --   8.26047460E+01  8.85740337E+00  5.71817917E-01  6.67224047E+00
  15   15   15     O    8   --   9.06673644E+01  8.48530014E+00  4.81731971E+00  6.54865438E+00
  16   16   16     O    8   --   8.05820451E+01  8.59481168E+00 -9.74467281E-01  6.64495345E+00
  17   17   17     O    8   --   1.00094067E+02  9.30037548E+00 -5.41306352E-01  7.25912709E+00
  18   18   18     O    8   --   8.93113644E+01  9.22614053E+00 -3.88365048E-01  7.24133004E+00
  19   19   19     O    8   --   8.42397625E+01  8.61120158E+00  3.79068051E-01  6.64931166E+00
  20   20   20     O    8   --   8.94320761E+01  8.60556768E+00 -6.76185968E-01  6.64908494E+00
  21   21   21     O    8   --   9.74261772E+01  8.58167917E+00  3.32117917E-01  6.52387492E+00
  22   22   22     O    8   --   1.03550380E+02  8.47263057E+00 -5.43881634E-01  6.48843110E+00
  23   23   23     O    8   --   8.05267351E+01  8.66981326E+00  2.57310145E-01  6.65786272E+00
  24   24   24     O    8   --   8.58437239E+01  8.58534243E+00 -4.21996585E+00  6.66502397E+00
  25   25   25     O    8   --   8.87482511E+01  9.21935447E+00 -5.44181601E-01  7.26411138E+00
  26   26   26     O    8   --   9.27357147E+01  8.52349090E+00  1.68780336E+00  6.58831202E+00
  27   27   27     O    8   --   9.96904969E+01  9.29089293E+00  1.14751797E+00  7.25802865E+00
  28   28   28     O    8   --   8.86150152E+01  8.66033370E+00  6.66559088E+00  6.60864408E+00
  29   29   29     O    8   --   9.13251949E+01  8.74476283E+00  2.81449435E+00  6.66242606E+00
  30   30   30     O    8   --   9.23353595E+01  8.60230099E+00 -1.52737694E+00  6.57128974E+00
  31   31   31     O    8   --   9.89916793E+01  8.49212100E+00  8.10413451E-01  6.53423814E+00
  32   32   32     O    8   --   8.75230061E+01  8.49179363E+00 -2.18962443E+00  6.52086686E+00
  33   33   33     O    8   --   8.53568576E+01  9.31657366E+00  3.51643146E-01  7.24945319E+00
  34   34   34     O    8   --   9.52301907E+01  9.27680620E+00 -9.30963304E-01  7.27016493E+00
  35   35   35     O    8   --   1.06550174E+02  8.50502072E+00 -7.99463089E-01  6.50148438E+00
  36   36   36     O    8   --   8.50768940E+01  8.63525537E+00  2.89496352E+00  6.60053397E+00
  37   37   37     O    8   --   8.74576066E+01  8.56597567E+00  2.45667402E+01  6.62770849E+00
  38   38   38     O    8   --   8.13802496E+01  8.58320689E+00 -9.08984043E+00  6.59277354E+00
  39   39   39     O    8   --   7.94396875E+01  8.59775806E+00 -1.29115103E+00  6.65165756E+00
  40   40   40     O    8   --   1.03427807E+02  8.60658927E+00  3.28963140E+00  6.54781074E+00
  41   41   41     Ag   47  --   1.35708245E+02  4.38020799E+01 -3.77912083E+00  1.82070397E+01
  42   42   42     Ag   47  --   1.32546438E+02  4.45380355E+01 -6.28342882E+00  1.82833580E+01
  43   43   43     Ag   47  --   1.27083810E+02  4.46871762E+01  2.88902924E+00  1.81957829E+01
  44   44   44     Ag   47  --   1.28850275E+02  4.42537621E+01 -1.26662647E+00  1.81973359E+01
  45   45   45     Ag   47  --   1.32599612E+02  4.67033545E+01  5.31522083E+00  1.82631764E+01
  46   46   46     Ag   47  --   1.32296473E+02  9.39145523E+01 -5.18562412E+01  1.82593232E+01
  47   47   47     In   49  --   8.65260331E+01  4.45754941E+01  1.55001323E+00  1.10546200E+01
  48   48   48     In   49  --   8.32410408E+01  4.57285267E+01  1.78175291E+00  1.10490766E+01
  49   49   49     In   49  --   8.25895935E+01  4.43097171E+01 -1.67091933E-01  1.10307460E+01
  50   50   50     In   49  --   8.61177575E+01  4.45618168E+01  1.91467533E+00  1.10348880E+01
  51   51   51     In   49  --   8.08448163E+01  4.54905893E+01  6.97213359E-01  1.10042340E+01
  52   52   52     In   49  --   8.46323772E+01  4.48931045E+01  1.94764892E-01  1.10410900E+01
------------------------------------------------------------------------------------------------
  Sum                            4.45597214E+03  9.15717581E+02  1.46466173E-11  4.24000001E+02
```

The error bar is the root of the sum of the squares of the two changes in each element's mean. It covers the settings and the choice between these two functionals, and not the choice of how to divide space.

| Element | First run (e) | Lighter settings (e) | HSE06 (e) | ± |
| --- | --- | --- | --- | --- |
| In | +1.945 | +1.947 | +1.964 | 0.017 |
| Ag | +0.755 | +0.757 | +0.766 | 0.009 |
| N | +0.965 | +0.980 | +0.992 | 0.019 |
| O | -0.748 | -0.752 | -0.760 | 0.009 |

Hirshfeld's rule divides space otherwise. It shares the density at each point among the atoms in proportion to their free, neutral densities, and usually gives smaller charges. Here it was applied to the smooth valence density of the first run.

```
* Integrated atomic properties
# Integrable properties 1 to 4
# Id   cp   ncp   Name  Z   mult     Volume            Pop             Lap          electrons
  1    1    1      N    7   --   5.39596641E+01  6.76227625E+00  2.08340263E+00  4.73807540E+00
  2    2    2      N    7   --   5.51960954E+01  6.73026914E+00  2.08513550E+00  4.73633182E+00
  3    3    3      N    7   --   5.70342515E+01  6.72255017E+00  2.11171833E+00  4.74148153E+00
  4    4    4      N    7   --   5.82727561E+01  6.73434150E+00  2.08624897E+00  4.73165793E+00
  5    5    5      N    7   --   6.13927177E+01  6.73091473E+00  2.10666558E+00  4.73331367E+00
  6    6    6      N    7   --   5.27857571E+01  6.73481763E+00  2.05391801E+00  4.74487970E+00
  7    7    7      N    7   --   5.65051440E+01  6.73159824E+00  2.10384007E+00  4.73664223E+00
  8    8    8      N    7   --   5.76716661E+01  6.74289728E+00  2.12696424E+00  4.74895329E+00
  9    9    9      O    8   --   5.49340577E+01  8.36194430E+00 -2.13856700E+00  6.36653739E+00
  10   10   10     O    8   --   6.08708168E+01  8.19774974E+00 -1.59676741E+00  6.16835170E+00
  11   11   11     O    8   --   5.66180270E+01  8.36089828E+00 -2.11951867E+00  6.36756689E+00
  12   12   12     O    8   --   6.63432699E+01  8.12186014E+00 -1.25901145E+00  6.13914207E+00
  13   13   13     O    8   --   6.83219710E+01  8.17594508E+00 -1.31708791E+00  6.16895208E+00
  14   14   14     O    8   --   6.18652820E+01  8.29068209E+00 -1.61141949E+00  6.17796535E+00
  15   15   15     O    8   --   7.29447362E+01  8.13605931E+00 -1.20125993E+00  6.16440344E+00
  16   16   16     O    8   --   6.16591161E+01  8.16173961E+00 -1.53508810E+00  6.15930478E+00
  17   17   17     O    8   --   6.18608301E+01  8.38283024E+00 -2.07914381E+00  6.40031520E+00
  18   18   18     O    8   --   5.63016071E+01  8.35917050E+00 -2.12926582E+00  6.37170186E+00
  19   19   19     O    8   --   6.35020011E+01  8.16608983E+00 -1.54903855E+00  6.16574033E+00
  20   20   20     O    8   --   6.61010425E+01  8.20355984E+00 -1.52682510E+00  6.17563720E+00
  21   21   21     O    8   --   7.91968685E+01  8.27114884E+00 -1.10729383E+00  6.17272126E+00
  22   22   22     O    8   --   8.43441770E+01  8.17360501E+00 -1.04298821E+00  6.14725339E+00
  23   23   23     O    8   --   6.16627942E+01  8.29250878E+00 -1.59768949E+00  6.16513665E+00
  24   24   24     O    8   --   6.40019867E+01  8.13976757E+00 -1.56803619E+00  6.16195128E+00
  25   25   25     O    8   --   5.51650900E+01  8.42402891E+00 -2.18256549E+00  6.37567782E+00
  26   26   26     O    8   --   7.21776253E+01  8.22692871E+00 -1.32898323E+00  6.16757716E+00
  27   27   27     O    8   --   5.99076233E+01  8.43826362E+00 -2.12183804E+00  6.38530449E+00
  28   28   28     O    8   --   6.78267368E+01  8.25694855E+00 -1.42214070E+00  6.17230170E+00
  29   29   29     O    8   --   6.69297250E+01  8.14819365E+00 -1.55231314E+00  6.17106852E+00
  30   30   30     O    8   --   7.12947920E+01  8.15973379E+00 -1.29515451E+00  6.16388617E+00
  31   31   31     O    8   --   7.89625524E+01  8.13926880E+00 -1.14231788E+00  6.16419161E+00
  32   32   32     O    8   --   7.32102910E+01  8.13170532E+00 -1.13686307E+00  6.15498083E+00
  33   33   33     O    8   --   5.41384326E+01  8.34402318E+00 -2.15577316E+00  6.36927520E+00
  34   34   34     O    8   --   5.75878118E+01  8.42004039E+00 -2.16273889E+00  6.38446927E+00
  35   35   35     O    8   --   8.63680961E+01  8.12126666E+00 -1.07968157E+00  6.14572710E+00
  36   36   36     O    8   --   6.72632930E+01  8.15016353E+00 -1.31755782E+00  6.17977786E+00
  37   37   37     O    8   --   6.78346420E+01  8.18579232E+00 -1.42414418E+00  6.17754801E+00
  38   38   38     O    8   --   6.56729698E+01  8.22004660E+00 -1.28118874E+00  6.17678350E+00
  39   39   39     O    8   --   6.09182957E+01  8.19796762E+00 -1.54105894E+00  6.18045660E+00
  40   40   40     O    8   --   8.24594477E+01  8.16121029E+00 -1.14281868E+00  6.18107471E+00
  41   41   41     Ag   47  --   1.75406494E+02  4.50030518E+01  1.71126012E+00  1.86911096E+01
  42   42   42     Ag   47  --   1.56873490E+02  4.56350375E+01  1.19280649E+00  1.86801955E+01
  43   43   43     Ag   47  --   1.65261941E+02  4.68828629E+01  1.72906347E+00  1.86838821E+01
  44   44   44     Ag   47  --   1.65863494E+02  4.67016795E+01  1.79030483E+00  1.86907820E+01
  45   45   45     Ag   47  --   1.62902348E+02  4.64601687E+01  1.31589630E+00  1.86838474E+01
  46   46   46     Ag   47  --   1.59356220E+02  4.58183940E+01  1.44349879E+00  1.87116129E+01
  47   47   47     In   49  --   1.53503594E+02  4.68979513E+01  3.83522638E+00  1.24878843E+01
  48   48   48     In   49  --   1.44475217E+02  4.66953544E+01  3.96191958E+00  1.25008905E+01
  49   49   49     In   49  --   1.42795435E+02  4.67826776E+01  3.99350122E+00  1.24778285E+01
  50   50   50     In   49  --   1.47987021E+02  4.68048815E+01  3.94408004E+00  1.24784287E+01
  51   51   51     In   49  --   1.49368384E+02  4.86114880E+01  4.08549582E+00  1.24929952E+01
  52   52   52     In   49  --   1.51114439E+02  4.77921493E+01  3.90519263E+00  1.24864297E+01
------------------------------------------------------------------------------------------------
  Sum                            4.45597214E+03  8.77496503E+02  4.92567320E-10  4.24000003E+02
```

critic2 took 21.3 s, reading the grids included, with 16 threads (Intel(R) Xeon(R) Processor).

| Element | Valence | Mean N | Hirshfeld charge (e) | Bader charge (e) |
| --- | --- | --- | --- | --- |
| In | 13 | 12.487 | +0.513 | +1.945 |
| Ag | 19 | 18.690 | +0.310 | +0.755 |
| N | 5 | 4.739 | +0.261 | +0.965 |
| O | 6 | 6.219 | -0.219 | -0.748 |

The nominal charges are oxidation states that were assumed with the composition, and not calculated, so they need not be this structure's. Against them the mean Bader charges are In +1.95 for +3 (65%), Ag +0.76 for +1 (76%), N +0.96 for +5 (19%) and O -0.75 for -2 (37%).

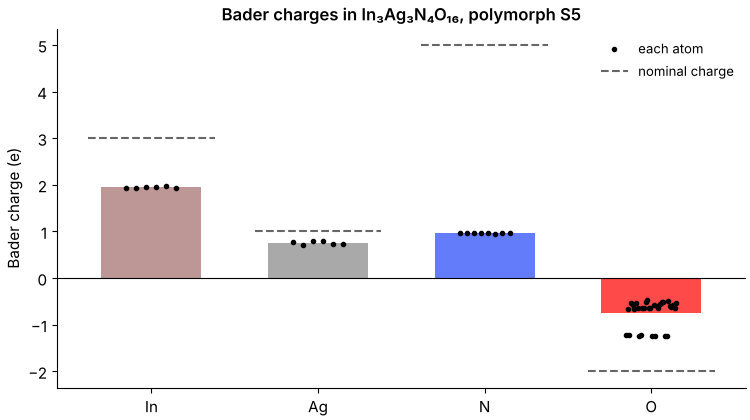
The Bader charge of each atom (dots) and each element's mean (bars), with the assumed nominal charges (dashed).

Neighbours are pairs with no third atom in the sphere that they span, and within 1.2 times either atom's nearest distance, with each distance scaled by the two covalent radii. A contact with under a fifth of the density of the densest one between the same elements is left out, as is one whose line dips twice. Along each pair's straight line the density of all electrons was interpolated, and its least value found. That lies close to the bond critical point of an unbent bond. It is low where closed shells touch, and higher where electrons are shared. Its place divides the distance into two radii.

| Pair | Distance (Å) | In the cell | Least density (e/Å³) | First radius (Å) | Second radius (Å) |
| --- | --- | --- | --- | --- | --- |
| N4–O14 | 1.213 | 1 | 3.611 | 0.57 | 0.64 |
| N7–O27 | 1.222 | 1 | 3.532 | 0.57 | 0.65 |
| N3–O13 | 1.223 | 1 | 3.525 | 0.57 | 0.65 |
| N5–O23 | 1.227 | 1 | 3.485 | 0.58 | 0.65 |
| N6–O24 | 1.232 | 1 | 3.454 | 0.58 | 0.65 |
| N8–O32 | 1.233 | 1 | 3.438 | 0.58 | 0.65 |
| N2–O22 | 1.235 | 1 | 3.414 | 0.58 | 0.65 |
| N1–O7 | 1.239 | 1 | 3.395 | 0.58 | 0.66 |
| N2–O4 | 1.242 | 1 | 3.361 | 0.58 | 0.66 |
| N1–O5 | 1.248 | 1 | 3.308 | 0.59 | 0.66 |
| N6–O20 | 1.254 | 1 | 3.261 | 0.59 | 0.66 |
| N5–O18 | 1.255 | 1 | 3.254 | 0.59 | 0.67 |
| N4–O12 | 1.263 | 1 | 3.191 | 0.59 | 0.67 |
| N3–O31 | 1.266 | 1 | 3.169 | 0.61 | 0.66 |
| N8–O30 | 1.267 | 1 | 3.163 | 0.60 | 0.67 |
| N7–O15 | 1.269 | 1 | 3.147 | 0.60 | 0.67 |
| N8–O28 | 1.269 | 1 | 3.144 | 0.60 | 0.67 |
| N3–O11 | 1.271 | 1 | 3.125 | 0.60 | 0.67 |
| N7–O29 | 1.271 | 1 | 3.141 | 0.61 | 0.66 |
| N1–O2 | 1.280 | 1 | 3.066 | 0.60 | 0.68 |
| N6–O6 | 1.281 | 1 | 3.060 | 0.60 | 0.68 |
| N2–O8 | 1.287 | 1 | 3.011 | 0.60 | 0.68 |
| N5–O21 | 1.287 | 1 | 3.008 | 0.60 | 0.68 |
| N4–O16 | 1.293 | 1 | 2.970 | 0.61 | 0.69 |
| In1–O26 | 2.041 | 1 | 0.687 | 1.06 | 0.98 |
| In5–O19 | 2.048 | 1 | 0.671 | 1.06 | 0.98 |
| In4–O17 | 2.074 | 1 | 0.631 | 1.08 | 1.00 |
| In2–O3 | 2.078 | 1 | 0.634 | 1.08 | 1.00 |
| In1–O19 | 2.079 | 1 | 0.629 | 1.08 | 1.00 |
| In4–O25 | 2.081 | 1 | 0.628 | 1.06 | 1.02 |
| In6–O19 | 2.081 | 1 | 0.632 | 1.08 | 1.00 |
| In3–O10 | 2.088 | 1 | 0.624 | 1.06 | 1.02 |
| In3–O17 | 2.089 | 1 | 0.612 | 1.09 | 1.00 |
| In2–O9 | 2.090 | 1 | 0.618 | 1.09 | 1.00 |
| In6–O9 | 2.090 | 1 | 0.621 | 1.09 | 1.00 |
| In3–O3 | 2.097 | 1 | 0.614 | 1.07 | 1.03 |
| In5–O25 | 2.106 | 1 | 0.593 | 1.07 | 1.03 |
| In5–O26 | 2.108 | 1 | 0.589 | 1.08 | 1.03 |
| In6–O1 | 2.110 | 1 | 0.596 | 1.08 | 1.03 |
| In6–O10 | 2.111 | 1 | 0.591 | 1.08 | 1.03 |
| In1–O1 | 2.143 | 1 | 0.550 | 1.09 | 1.05 |
| In1–O9 | 2.144 | 1 | 0.561 | 1.09 | 1.05 |
| In4–O26 | 2.145 | 1 | 0.541 | 1.09 | 1.05 |
| In2–O10 | 2.156 | 1 | 0.532 | 1.10 | 1.06 |
| In4–O3 | 2.158 | 1 | 0.535 | 1.10 | 1.06 |
| In3–O25 | 2.164 | 1 | 0.530 | 1.10 | 1.06 |
| In2–O1 | 2.173 | 1 | 0.519 | 1.11 | 1.06 |
| In5–O17 | 2.192 | 1 | 0.497 | 1.12 | 1.07 |
| In4–O8 | 2.236 | 1 | 0.428 | 1.14 | 1.10 |
| In1–O16 | 2.271 | 1 | 0.388 | 1.16 | 1.11 |
| In5–O21 | 2.279 | 1 | 0.375 | 1.16 | 1.12 |
| In3–O2 | 2.309 | 1 | 0.338 | 1.18 | 1.13 |
| In2–O15 | 2.358 | 1 | 0.333 | 1.20 | 1.16 |
| In5–O11 | 2.360 | 1 | 0.307 | 1.20 | 1.16 |
| In6–O6 | 2.381 | 1 | 0.300 | 1.21 | 1.17 |
| In2–O29 | 2.454 | 1 | 0.268 | 1.23 | 1.23 |
| Ag6–O1 | 2.241 | 1 | 0.424 | 1.17 | 1.08 |
| Ag6–O30 | 2.260 | 1 | 0.392 | 1.18 | 1.08 |
| Ag5–O25 | 2.311 | 1 | 0.365 | 1.20 | 1.11 |
| Ag1–O4 | 2.386 | 1 | 0.297 | 1.24 | 1.15 |
| Ag5–O28 | 2.388 | 1 | 0.301 | 1.24 | 1.15 |
| Ag4–O4 | 2.402 | 1 | 0.278 | 1.25 | 1.15 |
| Ag1–O18 | 2.406 | 1 | 0.282 | 1.25 | 1.15 |
| Ag4–O24 | 2.420 | 1 | 0.279 | 1.26 | 1.16 |
| Ag2–O28 | 2.441 | 1 | 0.256 | 1.29 | 1.15 |
| Ag3–O27 | 2.442 | 1 | 0.265 | 1.27 | 1.17 |
| Ag1–O16 | 2.445 | 1 | 0.264 | 1.27 | 1.17 |
| Ag2–O10 | 2.446 | 1 | 0.274 | 1.27 | 1.17 |
| Ag2–O17 | 2.454 | 1 | 0.273 | 1.28 | 1.18 |
| Ag4–O5 | 2.468 | 1 | 0.239 | 1.31 | 1.16 |
| Ag4–O30 | 2.479 | 1 | 0.244 | 1.29 | 1.19 |
| Ag3–O22 | 2.492 | 1 | 0.227 | 1.32 | 1.17 |
| Ag5–O18 | 2.509 | 1 | 0.221 | 1.30 | 1.20 |
| Ag1–O7 | 2.514 | 1 | 0.226 | 1.31 | 1.21 |
| Ag2–O2 | 2.530 | 1 | 0.224 | 1.32 | 1.21 |
| Ag3–O23 | 2.546 | 1 | 0.190 | 1.35 | 1.20 |
| Ag3–O31 | 2.547 | 1 | 0.203 | 1.32 | 1.22 |
| Ag3–O29 | 2.554 | 1 | 0.202 | 1.35 | 1.20 |
| Ag6–O20 | 2.583 | 1 | 0.191 | 1.37 | 1.21 |
| Ag2–O5 | 2.603 | 1 | 0.182 | 1.35 | 1.25 |
| Ag6–O11 | 2.607 | 1 | 0.184 | 1.36 | 1.25 |
| Ag5–O21 | 2.610 | 1 | 0.180 | 1.36 | 1.25 |
| Ag6–O8 | 2.615 | 1 | 0.178 | 1.36 | 1.26 |
| Ag1–O12 | 2.680 | 1 | 0.161 | 1.39 | 1.29 |
| Ag4–O32 | 2.705 | 1 | 0.146 | 1.41 | 1.30 |
| Ag4–O13 | 2.711 | 1 | 0.137 | 1.44 | 1.27 |
| Ag3–O3 | 2.717 | 1 | 0.154 | 1.41 | 1.30 |
| Ag3–O6 | 2.777 | 1 | 0.130 | 1.44 | 1.33 |
| Ag4–O20 | 2.843 | 1 | 0.120 | 1.48 | 1.36 |
| Ag4–O28 | 2.864 | 1 | 0.112 | 1.49 | 1.37 |
| Ag3–O15 | 2.884 | 1 | 0.105 | 1.50 | 1.38 |
| In3–Ag2 | 3.200 | 1 | 0.112 | 1.60 | 1.60 |
| Ag2–Ag5 | 3.096 | 1 | 0.119 | 1.55 | 1.55 |
| Ag4–Ag6 | 3.531 | 1 | 0.051 | 1.77 | 1.77 |

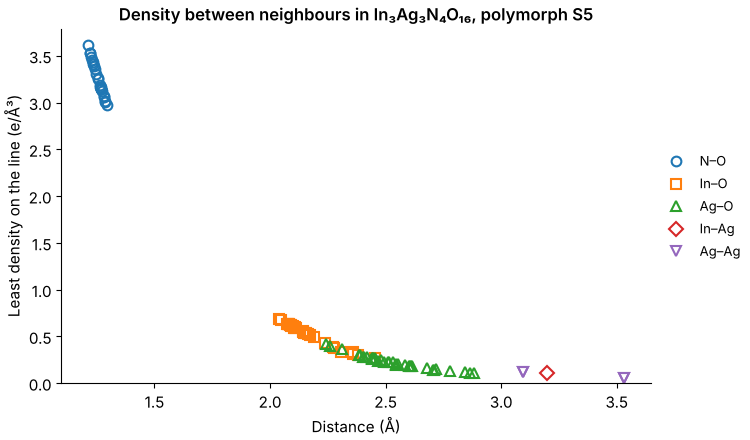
The least electron density on the straight line between each pair of neighbours, against their distance.

This is the density in e/Å³ along the densest contact of each pair of elements, against the share of the way from the first atom to the second.

| Share | N–O, 1.21 Å | In–O, 2.04 Å | Ag–O, 2.24 Å | In–Ag, 3.20 Å | Ag–Ag, 3.10 Å |
| --- | --- | --- | --- | --- | --- |
| 0.15 | 16.1 | 31.1 | 22.6 | 13.8 | 13.1 |
| 0.20 | 6.65 | 20.1 | 14.4 | 4.76 | 5.67 |
| 0.25 | 4.63 | 11.7 | 8.14 | 1.56 | 2.17 |
| 0.30 | 4.12 | 5.83 | 4.02 | 0.585 | 0.876 |
| 0.35 | 3.87 | 2.82 | 1.95 | 0.275 | 0.395 |
| 0.40 | 3.7 | 1.45 | 0.995 | 0.165 | 0.21 |
| 0.45 | 3.62 | 0.884 | 0.581 | 0.123 | 0.138 |
| 0.50 | 3.63 | 0.698 | 0.435 | 0.112 | 0.119 |
| 0.55 | 3.76 | 0.721 | 0.444 | 0.126 | 0.143 |
| 0.60 | 3.99 | 0.904 | 0.575 | 0.179 | 0.22 |
| 0.65 | 4.34 | 1.28 | 0.863 | 0.32 | 0.411 |
| 0.70 | 4.81 | 1.9 | 1.4 | 0.707 | 0.898 |
| 0.75 | 5.44 | 2.88 | 2.31 | 1.81 | 2.19 |
| 0.80 | 6.95 | 4.31 | 3.77 | 4.96 | 5.67 |
| 0.85 | 14.9 | 6.13 | 5.8 | 12.3 | 13.1 |

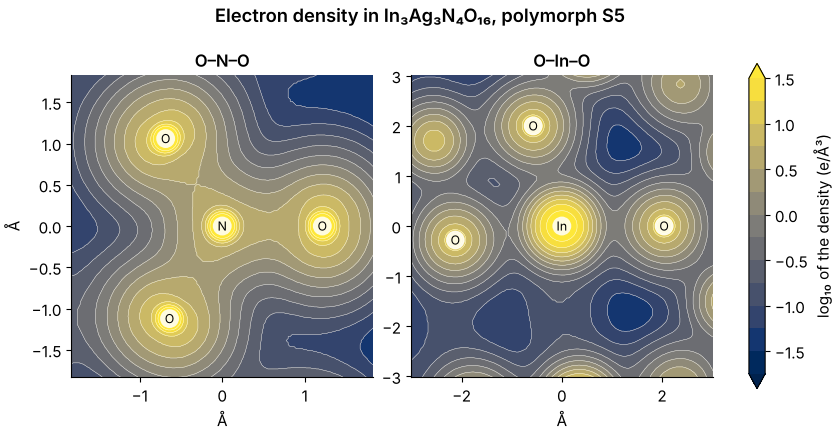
The density of all electrons in planes through O–N–O and O–In–O, with contours a quarter of a decade apart. Atoms within 0.35 Å of a plane are labelled.

The electron localisation function, ELF, is near 1 where electrons pair, 0.5 in a uniform gas, and near 0 between closed shells. It was found from the smooth valence orbitals on a grid of 36×64×72 points, so it is only qualitative near a nucleus, and means nothing inside the cores. These are its values along the same lines.

| Share | N–O | In–O | Ag–O | In–Ag | Ag–Ag |
| --- | --- | --- | --- | --- | --- |
| 0.25 | 0.56 | 0.04 | 0.62 | 0.23 | 0.50 |
| 0.30 | 0.71 | 0.10 | 0.56 | 0.20 | 0.35 |
| 0.35 | 0.81 | 0.17 | 0.42 | 0.12 | 0.23 |
| 0.40 | 0.85 | 0.19 | 0.26 | 0.09 | 0.14 |
| 0.45 | 0.86 | 0.18 | 0.13 | 0.07 | 0.08 |
| 0.50 | 0.84 | 0.19 | 0.09 | 0.06 | 0.07 |
| 0.55 | 0.81 | 0.33 | 0.18 | 0.06 | 0.10 |
| 0.60 | 0.74 | 0.57 | 0.45 | 0.09 | 0.17 |
| 0.65 | 0.65 | 0.76 | 0.72 | 0.16 | 0.26 |
| 0.70 | 0.54 | 0.83 | 0.83 | 0.28 | 0.37 |
| 0.75 | 0.42 | 0.81 | 0.85 | 0.45 | 0.51 |

| Pair | Mean ELF where the density is least |
| --- | --- |
| N–O | 0.86 |
| In–O | 0.18 |
| Ag–O | 0.07 |
| In–Ag | 0.06 |
| Ag–Ag | 0.05 |

Its maxima above 0.6 that lie over 0.45 Å from every nucleus mark bonding pairs, lone pairs, or the closed outer shell of an anion or a cation. One this close to a heavy atom can lie inside its core. In a void with almost no density the function is unreliable. Those over 0.5 Å beyond the nearest atom's covalent radius aren't listed. This is the highest beside each site.

| Nearest site | ELF | Fractional position | Distance (Å) | Next nearest | Its distance (Å) |
| --- | --- | --- | --- | --- | --- |
| O27 | 0.93 | 0.861 0.094 0.208 | 0.64 | N7 | 1.52 |
| O23 | 0.93 | 0.111 0.000 0.347 | 0.63 | N5 | 1.54 |
| O13 | 0.92 | 0.139 0.734 0.167 | 0.65 | N3 | 1.56 |
| O14 | 0.92 | 0.972 0.719 0.347 | 0.64 | N4 | 1.55 |
| O24 | 0.92 | 0.222 0.234 0.167 | 0.65 | N6 | 1.58 |
| O29 | 0.92 | 0.639 0.203 0.111 | 0.57 | N7 | 1.57 |
| O5 | 0.92 | 0.333 0.484 0.431 | 0.60 | N1 | 1.55 |
| O32 | 0.92 | 0.611 0.203 0.361 | 0.67 | N8 | 1.54 |
| O22 | 0.92 | 0.667 0.922 0.056 | 0.66 | N2 | 1.58 |
| O6 | 0.92 | 0.222 0.266 0.000 | 0.57 | N6 | 1.52 |
| O7 | 0.92 | 0.750 0.438 0.472 | 0.56 | N1 | 1.46 |
| O28 | 0.92 | 0.028 0.266 0.361 | 0.57 | N8 | 1.51 |
| O18 | 0.92 | 0.528 0.922 0.389 | 0.56 | N5 | 1.51 |
| O12 | 0.92 | 0.111 0.656 0.597 | 0.61 | N4 | 1.55 |
| O20 | 0.92 | 0.417 0.516 0.944 | 0.53 | N6 | 1.50 |
| O11 | 0.92 | 0.056 0.672 0.972 | 0.61 | N3 | 1.62 |
| O15 | 0.92 | 0.028 0.078 0.986 | 0.60 | N7 | 1.55 |
| O31 | 0.92 | 0.250 0.906 0.028 | 0.60 | N3 | 1.51 |
| O30 | 0.91 | 0.000 0.438 0.222 | 0.56 | N8 | 1.56 |
| O21 | 0.91 | 0.083 0.000 0.500 | 0.61 | N5 | 1.50 |
| O4 | 0.91 | 0.528 0.672 0.264 | 0.59 | N2 | 1.52 |
| O8 | 0.91 | 0.583 0.688 0.028 | 0.55 | N2 | 1.59 |
| O16 | 0.91 | 0.750 0.734 0.486 | 0.63 | N4 | 1.64 |
| O2 | 0.91 | 0.611 0.266 0.597 | 0.59 | N1 | 1.55 |
| O9 | 0.88 | 0.611 0.453 0.667 | 0.60 | In2 | 2.33 |
| O3 | 0.88 | 0.500 0.094 0.917 | 0.58 | Ag3 | 2.13 |
| O10 | 0.87 | 0.111 0.344 0.667 | 0.63 | Ag2 | 2.05 |
| O19 | 0.87 | 0.389 0.703 0.667 | 0.66 | In1 | 2.12 |
| O26 | 0.86 | 0.833 0.828 0.708 | 0.58 | In1 | 2.12 |
| N8 | 0.86 | 0.861 0.359 0.264 | 0.55 | O30 | 0.72 |
| N7 | 0.86 | 0.778 0.156 0.069 | 0.53 | O29 | 0.74 |
| O17 | 0.86 | 0.000 0.062 0.694 | 0.61 | Ag2 | 1.98 |
| N5 | 0.86 | 0.250 0.969 0.389 | 0.56 | O23 | 0.67 |
| O25 | 0.86 | 0.528 0.000 0.667 | 0.59 | Ag5 | 1.74 |
| N1 | 0.85 | 0.528 0.328 0.528 | 0.59 | O2 | 0.69 |
| N2 | 0.85 | 0.583 0.703 0.167 | 0.58 | O4 | 0.67 |
| N4 | 0.85 | 0.028 0.688 0.431 | 0.57 | O14 | 0.65 |
| O1 | 0.85 | 0.861 0.469 0.903 | 0.58 | Ag6 | 1.68 |
| N3 | 0.85 | 0.194 0.828 0.000 | 0.54 | O31 | 0.73 |
| N6 | 0.85 | 0.361 0.422 0.014 | 0.53 | O20 | 0.73 |
| Ag2 | 0.63 | 0.972 0.203 0.597 | 0.54 | O17 | 1.97 |
| Ag5 | 0.63 | 0.694 0.031 0.569 | 0.51 | O25 | 1.88 |
| Ag1 | 0.63 | 0.583 0.672 0.389 | 0.53 | O7 | 2.01 |
| Ag6 | 0.63 | 0.861 0.484 0.000 | 0.51 | O1 | 1.81 |
| Ag4 | 0.63 | 0.222 0.469 0.236 | 0.52 | O30 | 2.00 |
| Ag3 | 0.62 | 0.333 0.000 0.083 | 0.53 | O31 | 2.06 |

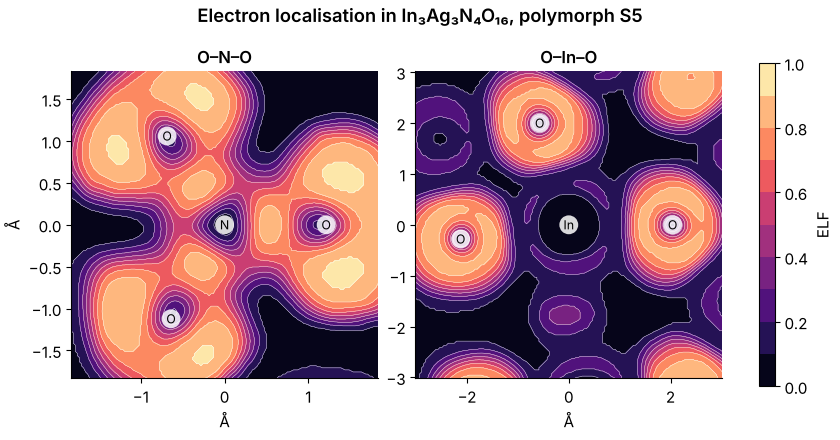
The electron localisation function of the valence electrons in planes through O–N–O and O–In–O. Atoms within 0.35 Å of a plane are labelled, and values inside their cores mean nothing. Any specks or ragged edges where the density is low are numerical noise.

VASP averages an electron's electrostatic energy in the smooth density over a small sphere round each nucleus. Between atoms of one element, a lower energy tends to bind the core electrons more tightly. It isn't a core level, which also feels exchange and correlation, and the true shape of the atom's own shells inside its sphere. So calculated core levels can split by more or less. These are VASP's values in eV, with the atoms in order of atomic number.

```
 average (electrostatic) potential at core
       1-129.7351       2-130.1702       3-129.6998       4-129.8624       5-129.7136
       6-129.6942       7-129.8123       8-129.5272       9-120.2015      10-122.1756
      11-120.2537      12-122.6651      13-122.1043      14-122.0444      15-122.0667
      16-122.7172      17-119.6552      18-120.1874      19-122.0936      20-122.1583
      21-121.8844      22-122.1174      23-122.1802      24-122.3299      25-120.0032
      26-122.0878      27-119.8583      28-122.0298      29-122.0934      30-122.5163
      31-122.0121      32-122.0317      33-119.9805      34-119.8723      35-122.1897
      36-121.9807      37-122.1392      38-122.0350      39-121.9740      40-121.8462
      41 -94.0672      42 -94.3471      43 -94.0482      44 -94.1231      45 -94.1484
      46 -94.1953      47 -79.5766      48 -79.7423      49 -79.8048      50 -79.8357
      51 -79.4439      52 -79.6278
```

| Site | Energy at the core (eV) | Below the element's mean (eV) | Madelung potential of the Bader charges (V) | Of the nominal charges (V) |
| --- | --- | --- | --- | --- |
| In1 | -79.577 | -0.10 | -18.20 | -31.29 |
| In2 | -79.742 | +0.07 | -17.68 | -29.23 |
| In3 | -79.805 | +0.13 | -18.28 | -32.31 |
| In4 | -79.836 | +0.16 | -18.06 | -30.97 |
| In5 | -79.444 | -0.23 | -19.05 | -32.87 |
| In6 | -79.628 | -0.04 | -18.22 | -30.45 |
| Ag1 | -94.067 | -0.09 | -8.01 | -12.48 |
| Ag2 | -94.347 | +0.19 | -6.85 | -12.99 |
| Ag3 | -94.048 | -0.11 | -8.11 | -12.22 |
| Ag4 | -94.123 | -0.03 | -8.29 | -12.92 |
| Ag5 | -94.148 | -0.01 | -7.54 | -14.22 |
| Ag6 | -94.195 | +0.04 | -7.48 | -10.72 |
| N1 | -129.735 | -0.04 | -16.05 | -65.29 |
| N2 | -130.170 | +0.39 | -15.27 | -62.75 |
| N3 | -129.700 | -0.08 | -15.80 | -63.38 |
| N4 | -129.862 | +0.09 | -15.92 | -65.61 |
| N5 | -129.714 | -0.06 | -16.38 | -66.38 |
| N6 | -129.694 | -0.08 | -15.38 | -63.75 |
| N7 | -129.812 | +0.04 | -15.70 | -64.34 |
| N8 | -129.527 | -0.25 | -16.36 | -65.09 |
| O1 | -120.201 | -1.41 | +15.96 | +24.35 |
| O2 | -122.176 | +0.57 | +9.32 | +35.11 |
| O3 | -120.254 | -1.36 | +16.06 | +22.84 |
| O4 | -122.665 | +1.06 | +7.34 | +35.58 |
| O5 | -122.104 | +0.50 | +7.28 | +33.98 |
| O6 | -122.044 | +0.44 | +9.73 | +37.35 |
| O7 | -122.067 | +0.46 | +6.59 | +35.00 |
| O8 | -122.717 | +1.11 | +9.76 | +38.14 |
| O9 | -119.655 | -1.95 | +15.78 | +23.80 |
| O10 | -120.187 | -1.42 | +15.92 | +23.20 |
| O11 | -122.094 | +0.48 | +9.25 | +36.36 |
| O12 | -122.158 | +0.55 | +8.98 | +36.38 |
| O13 | -121.884 | +0.28 | +6.25 | +35.80 |
| O14 | -122.117 | +0.51 | +5.66 | +33.24 |
| O15 | -122.180 | +0.57 | +9.70 | +36.42 |
| O16 | -122.330 | +0.72 | +9.20 | +34.16 |
| O17 | -120.003 | -1.61 | +16.07 | +21.59 |
| O18 | -122.088 | +0.48 | +7.31 | +33.34 |
| O19 | -119.858 | -1.75 | +16.06 | +22.38 |
| O20 | -122.030 | +0.42 | +8.48 | +36.46 |
| O21 | -122.093 | +0.48 | +8.85 | +33.35 |
| O22 | -122.516 | +0.91 | +8.10 | +38.67 |
| O23 | -122.012 | +0.40 | +6.14 | +34.01 |
| O24 | -122.032 | +0.42 | +6.27 | +35.21 |
| O25 | -119.981 | -1.63 | +15.87 | +21.21 |
| O26 | -119.872 | -1.74 | +15.96 | +21.56 |
| O27 | -122.190 | +0.58 | +5.93 | +34.69 |
| O28 | -121.981 | +0.37 | +7.14 | +33.15 |
| O29 | -122.139 | +0.53 | +8.61 | +37.23 |
| O30 | -122.035 | +0.43 | +7.19 | +34.96 |
| O31 | -121.974 | +0.37 | +9.25 | +36.88 |
| O32 | -121.846 | +0.24 | +6.37 | +35.93 |

The Madelung potentials are Ewald sums over point charges at the other nuclei. A higher one binds electrons more tightly, but it leaves out the atom's own charge and the shapes of its neighbours, so it need not follow small shifts. Their energy, E = ½ Σ qV, is -6.16 eV per atom with the Bader charges and -50.81 with the nominal ones.

## Thermal expansion and heat capacity of polymorph S5

The phonons here are calculated in the learned interatomic potential that was used for the structure search.

A harmonic crystal doesn't expand. A real one does because its frequencies change with strain, so that straining it can lower the phonons' free energy at the cost of some elastic energy. Two routes are taken. The first expands to first order about the static structure, which gives every direction. The second finds the least of the free energy over several volumes, which also gives the bulk modulus against temperature, but it keeps the static shape of the cell at each volume. Neither includes the change of frequency that the phonons' own amplitudes bring.

### Polymorph S5

The structure (P1, 52 atoms) was taken from DFT and relaxed again in the learned potential, since phonons need a structure at rest in the forces that are used. Its volume went from 12.698 to 12.827 Å³ per atom, a change of 1.0%, and the furthest that an atom moved within the cell was 0.385 Å. The conventional cell is then a = 6.021, b = 10.359 and c = 12.034 Å, with α = 64.8°, β = 79.8° and γ = 88.7°.

The force constants come from moving each of the 52 atoms of the primitive cell by ±0.02 Å along three axes, in a supercell of 3172 atoms whose shortest repeat is 37.2 Å. On a mesh of 10×6×6 wave vectors, which avoids Γ, the frequencies reach 47.10 THz and average 13.73 THz. As interpolated, the lowest is imaginary, at 0.71i THz, and the 0.28% of the modes that are imaginary or under 0.1 THz are left out of every sum.

The softest interpolated modes were calculated again in supercells that hold their wave vectors, which are given in the conventional cell's reciprocal axes.

| q | Atoms in the supercell | Lowest mode as interpolated (THz) | Calculated directly (THz) |
| --- | --- | --- | --- |
| (1/2, 1/2, 1/2) | 104 | 0.73i | 0.69i |

The mesh's modes are spread as follows, per atom of the crystal. Each mode is divided among the elements by their shares of its kinetic energy.

| Frequency (THz) | All | N | O | Ag | In |
| --- | --- | --- | --- | --- | --- |
| 0.00 to 1.57 | 0.2520 | 0.0096 | 0.0559 | 0.1581 | 0.0284 |
| 1.57 to 3.14 | 0.4324 | 0.0275 | 0.1984 | 0.1242 | 0.0822 |
| 3.14 to 4.71 | 0.3848 | 0.0275 | 0.2354 | 0.0420 | 0.0799 |
| 4.71 to 6.28 | 0.2983 | 0.0208 | 0.2099 | 0.0123 | 0.0553 |
| 6.28 to 7.85 | 0.2542 | 0.0158 | 0.1739 | 0.0065 | 0.0580 |
| 7.85 to 9.42 | 0.0624 | 0.0024 | 0.0460 | 0.0005 | 0.0135 |
| 9.42 to 10.99 | 0.0389 | 0.0002 | 0.0320 | 0.0001 | 0.0066 |
| 10.99 to 12.56 | 0.0690 | 0.0003 | 0.0639 | 0.0001 | 0.0047 |
| 12.56 to 14.13 | 0.0524 | 0.0001 | 0.0482 | 0.0002 | 0.0039 |
| 14.13 to 15.70 | 0.0700 | 0.0001 | 0.0651 | 0.0001 | 0.0046 |
| 15.70 to 17.27 | 0.0198 | 0.0001 | 0.0184 | 0.0000 | 0.0013 |
| 17.27 to 18.84 | 0.0545 | 0.0001 | 0.0514 | 0.0000 | 0.0029 |
| 18.84 to 20.41 | 0.0417 | 0.0001 | 0.0399 | 0.0000 | 0.0017 |
| 20.41 to 21.98 | 0.1731 | 0.0084 | 0.1633 | 0.0000 | 0.0013 |
| 21.98 to 23.55 | 0.1731 | 0.0117 | 0.1612 | 0.0000 | 0.0001 |
| 23.55 to 25.12 | 0.1538 | 0.1169 | 0.0370 | 0.0000 | 0.0000 |
| 31.41 to 32.98 | 0.1538 | 0.0057 | 0.1481 | 0.0000 | 0.0000 |
| 37.69 to 39.26 | 0.0244 | 0.0169 | 0.0074 | 0.0000 | 0.0000 |
| 39.26 to 40.83 | 0.0976 | 0.0688 | 0.0288 | 0.0000 | 0.0000 |
| 40.83 to 42.40 | 0.0318 | 0.0223 | 0.0096 | 0.0000 | 0.0000 |
| 42.40 to 43.97 | 0.0308 | 0.0215 | 0.0093 | 0.0000 | 0.0000 |
| 43.97 to 45.54 | 0.0823 | 0.0566 | 0.0256 | 0.0000 | 0.0000 |
| 45.54 to 47.11 | 0.0408 | 0.0277 | 0.0131 | 0.0000 | 0.0000 |

#### Heat capacity and entropy

With x = hν/kT, a mode adds k·x²eˣ/(eˣ − 1)² to the heat capacity, k[x/(eˣ − 1) − ln(1 − e⁻ˣ)] to the entropy, and hν/2 + kT ln(1 − e⁻ˣ) to the free energy. These are averaged over the mesh, and given per atom. The mean square frequency is 362.22 THz², which corresponds to a Debye temperature of (h/k)·√(5⟨ν²⟩/3) = 1179 K.

| T (K) | Free energy (meV) | Energy (meV) | Entropy (k) | Cv (k) | Cv (J/(g K)) |
| --- | --- | --- | --- | --- | --- |
| 0 | 85.17 | 85.17 | 0.0000 | 0.0000 | 0.0000 |
| 30 | 84.98 | 85.55 | 0.2221 | 0.3840 | 0.0847 |
| 40 | 84.73 | 85.96 | 0.3563 | 0.5548 | 0.1224 |
| 50 | 84.36 | 86.51 | 0.4972 | 0.7113 | 0.1569 |
| 75 | 82.91 | 88.40 | 0.8487 | 1.0253 | 0.2262 |
| 100 | 80.73 | 90.86 | 1.1756 | 1.2458 | 0.2748 |
| 125 | 77.87 | 93.72 | 1.4718 | 1.4074 | 0.3104 |
| 150 | 74.40 | 96.90 | 1.7401 | 1.5360 | 0.3388 |
| 200 | 65.86 | 103.98 | 2.2116 | 1.7439 | 0.3847 |
| 250 | 55.44 | 111.87 | 2.6197 | 1.9153 | 0.4225 |
| 300 | 43.35 | 120.45 | 2.9821 | 2.0609 | 0.4546 |
| 350 | 29.79 | 129.60 | 3.3094 | 2.1850 | 0.4820 |
| 400 | 14.88 | 139.25 | 3.6083 | 2.2905 | 0.5052 |
| 450 | −1.27 | 149.32 | 3.8833 | 2.3799 | 0.5249 |
| 500 | −18.56 | 159.74 | 4.1381 | 2.4557 | 0.5417 |
| 600 | −56.24 | 181.44 | 4.5969 | 2.5746 | 0.5679 |
| 700 | −97.63 | 204.02 | 5.0006 | 2.6609 | 0.5869 |
| 800 | −142.30 | 227.23 | 5.3603 | 2.7245 | 0.6010 |
| 900 | −189.91 | 250.93 | 5.6841 | 2.7723 | 0.6115 |
| 1000 | −240.18 | 274.98 | 5.9782 | 2.8088 | 0.6196 |

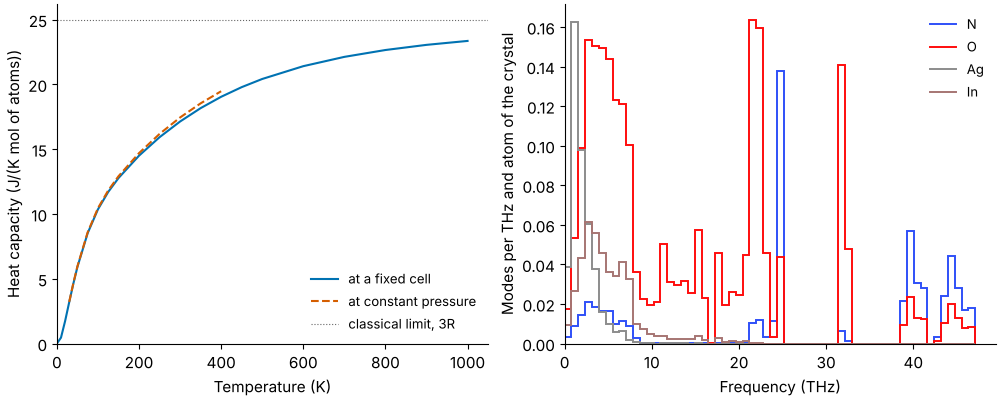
The lattice's heat capacity in S5 (left), and the density of the phonons from which it comes, divided among the elements by their shares of each mode's kinetic energy (right). The curve at constant pressure ends before the strain from warming passes 1.7% in the mean or 3% in one direction.

#### Stiffness

The cell was strained by ±0.6% in each of the six Voigt directions, with shears as engineering strains, and its atoms were relaxed each time. x, y and z are the Cartesian axes in which the conventional cell's unit vectors are a = (1.000, −0.002, −0.016), b = (0.025, 1.000, 0.004), c = (0.192, 0.418, 0.888). Stresses are in GPa, and positive in tension.

| Strain | xx | yy | zz | yz | xz | xy | Energy (meV/atom) | Largest shift (Å) |
| --- | --- | --- | --- | --- | --- | --- | --- | --- |
| +xx | 0.527 | 0.243 | 0.172 | −0.015 | 0.040 | 0.011 | 0.125 | 0.034 |
| −xx | −0.526 | −0.243 | −0.183 | 0.008 | −0.038 | −0.009 | 0.127 | 0.040 |
| +yy | 0.247 | 0.516 | 0.151 | −0.027 | 0.007 | 0.029 | 0.122 | 0.048 |
| −yy | −0.238 | −0.498 | −0.140 | 0.024 | −0.006 | −0.033 | 0.119 | 0.071 |
| +zz | 0.173 | 0.148 | 0.304 | 0.012 | 0.020 | 0.017 | 0.073 | 0.058 |
| −zz | −0.184 | −0.143 | −0.311 | −0.010 | −0.021 | −0.017 | 0.074 | 0.059 |
| +yz | −0.011 | −0.024 | 0.010 | 0.041 | 0.014 | −0.010 | 0.008 | 0.042 |
| −yz | 0.014 | 0.028 | −0.010 | −0.041 | −0.016 | 0.009 | 0.008 | 0.037 |
| +xz | 0.042 | 0.008 | 0.020 | 0.015 | 0.038 | −0.007 | 0.008 | 0.034 |
| −xz | −0.038 | −0.005 | −0.022 | −0.016 | −0.037 | 0.007 | 0.009 | 0.037 |
| +xy | 0.010 | 0.032 | 0.017 | −0.009 | −0.008 | 0.163 | 0.038 | 0.026 |
| −xy | −0.011 | −0.030 | −0.016 | 0.009 | 0.008 | −0.161 | 0.037 | 0.026 |

Each column of the stiffness is the difference between two such stresses over 0.012. So C₁₁ = (0.527 − (−0.526))/0.012 = 87.8 GPa. Making the matrix symmetric and giving it the relaxed structure's symmetry changes no entry by more than 0.2 GPa.

| C (GPa) | xx | yy | zz | yz | xz | xy |
| --- | --- | --- | --- | --- | --- | --- |
| xx | 87.8 | 40.5 | 29.7 | −2.0 | 6.6 | 1.7 |
| yy | 40.5 | 84.5 | 24.3 | −4.3 | 1.1 | 5.1 |
| zz | 29.7 | 24.3 | 51.2 | 1.7 | 3.5 | 2.8 |
| yz | −2.0 | −4.3 | 1.7 | 6.8 | 2.6 | −1.6 |
| xz | 6.6 | 1.1 | 3.5 | 2.6 | 6.3 | −1.2 |
| xy | 1.7 | 5.1 | 2.8 | −1.6 | −1.2 | 26.9 |

Its least eigenvalue is 3.4 GPa, so it resists every strain. Its inverse is the compliance S, and one over the sum of S's upper left nine entries is the static bulk modulus under even pressure, 38.4 GPa.

#### Grüneisen parameters

The force constants were calculated again in each of the twelve strained cells. A mode with eigenvector e and angular frequency ω then has γᵢ = −⟨e|∂D/∂εᵢ|e⟩/(2ω²) = −∂ln ω/∂εᵢ, where D is the dynamical matrix, and its volume parameter is the mean of γ along x, y and z. The optical modes at Γ are these. Modes within 0.005 THz share their mean. No separate long-range electric term is added to the phonons, so the splitting of longitudinal from transverse optical modes is missing at Γ and rough near it.

| Mode | THz | Mostly | γ xx | γ yy | γ zz | γ volume |
| --- | --- | --- | --- | --- | --- | --- |
| 4 | 0.46 | Ag 72% | −8.30 | −7.61 | −57.73 | −24.55 |
| 5 | 0.66 | Ag 42% | −5.30 | −8.71 | −1.03 | −5.01 |
| 6 | 0.86 | Ag 56% | −4.60 | −3.32 | −2.09 | −3.34 |
| 7 | 1.00 | Ag 71% | 2.54 | 3.36 | −4.46 | 0.48 |
| 8 | 1.10 | Ag 70% | 2.64 | −0.43 | −5.59 | −1.13 |
| 9 | 1.21 | Ag 68% | 3.10 | 0.47 | −0.49 | 1.03 |
| 10 | 1.27 | Ag 71% | 1.77 | 1.89 | −0.13 | 1.18 |
| 11 | 1.35 | Ag 57% | −1.27 | 0.85 | −0.15 | −0.19 |
| 12 | 1.37 | Ag 75% | 2.64 | 2.59 | −0.63 | 1.53 |
| 13 | 1.44 | Ag 70% | −1.14 | −1.80 | −2.20 | −1.71 |
| 14 | 1.47 | Ag 76% | 1.70 | −1.61 | −1.66 | −0.52 |
| 15 | 1.49 | Ag 62% | 1.75 | 2.25 | −0.13 | 1.29 |
| 16 | 1.67 | Ag 45% | 0.64 | −1.30 | −2.29 | −0.98 |
| 17 | 1.72 | Ag 65% | 0.53 | 3.09 | 2.83 | 2.15 |
| 18 | 1.81 | Ag 50% | 1.19 | −0.94 | −1.13 | −0.29 |
| 19 | 1.95 | O 54% | −0.10 | −0.61 | −1.45 | −0.72 |
| 20 | 2.00 | O 56% | 2.41 | 0.89 | −1.90 | 0.47 |
| 21 | 2.04 | O 55% | 3.48 | 1.36 | −2.02 | 0.94 |
| 22 | 2.15 | O 46% | −0.01 | 3.48 | 0.95 | 1.47 |
| 23 | 2.16 | In 35% | 0.35 | 1.42 | 0.86 | 0.88 |
| 24 | 2.26 | O 45% | −0.97 | 0.74 | −0.93 | −0.39 |
| 25 | 2.34 | O 44% | 2.12 | 0.74 | 1.43 | 1.43 |
| 26 | 2.50 | O 57% | 1.60 | 1.72 | 1.05 | 1.46 |
| 27 | 2.54 | O 59% | 1.56 | 2.31 | −1.55 | 0.77 |
| 28 | 2.56 | O 45% | 1.69 | 1.82 | 0.03 | 1.18 |
| 29 | 2.66 | O 48% | 1.98 | 1.96 | 0.35 | 1.43 |
| 30 | 2.72 | O 50% | 1.28 | 1.22 | 0.42 | 0.97 |
| 31 | 2.79 | O 46% | 1.07 | 0.98 | 0.32 | 0.79 |
| 32 | 2.90 | O 66% | 3.23 | 1.42 | 2.16 | 2.27 |
| 33 | 2.92 | O 62% | 2.22 | 1.56 | 0.62 | 1.47 |
| 34 | 2.99 | O 60% | 1.02 | 0.81 | 0.96 | 0.93 |
| 35 | 3.05 | O 60% | 1.75 | 1.73 | 1.39 | 1.62 |
| 36 | 3.11 | In 45% | 1.53 | 0.55 | 0.20 | 0.76 |
| 37 | 3.12 | O 68% | 1.19 | 1.27 | 1.47 | 1.31 |
| 38 | 3.21 | O 60% | 1.69 | 1.66 | 1.08 | 1.47 |
| 39 | 3.29 | O 56% | 2.34 | 2.82 | 2.60 | 2.59 |
| 40 | 3.33 | O 48% | 1.51 | 1.26 | 0.61 | 1.13 |
| 41 | 3.45 | O 59% | 1.47 | 1.15 | 1.30 | 1.31 |
| 42 | 3.50 | O 59% | 1.24 | 0.44 | −0.29 | 0.46 |
| 43 | 3.63 | O 58% | 3.19 | 1.28 | 0.43 | 1.63 |
| 44 | 3.64 | O 51% | 1.33 | 0.63 | 0.94 | 0.97 |
| 45 | 3.67 | O 58% | 2.21 | 0.80 | −1.03 | 0.66 |
| 46 | 3.79 | O 50% | 2.81 | 1.77 | 1.10 | 1.89 |
| 47 | 3.91 | O 56% | 0.69 | 0.37 | 0.72 | 0.59 |
| 48 | 3.96 | O 74% | 1.08 | 0.04 | 1.70 | 0.94 |
| 49 | 4.06 | O 81% | 0.34 | 0.50 | 1.77 | 0.87 |
| 50 | 4.11 | O 73% | 1.21 | 0.51 | 1.44 | 1.05 |
| 51 | 4.18 | O 51% | 1.76 | 1.34 | 1.02 | 1.38 |
| 52 | 4.26 | O 77% | 1.09 | 0.96 | 0.82 | 0.95 |
| 53 | 4.38 | O 66% | 0.67 | 0.98 | 1.18 | 0.94 |
| 54 | 4.43 | O 78% | 1.29 | 1.43 | 0.57 | 1.10 |
| 55 | 4.48 | O 72% | 1.16 | 0.77 | 1.49 | 1.14 |
| 56 | 4.62 | O 72% | 0.67 | 0.95 | 1.77 | 1.13 |
| 57 | 4.71 | O 75% | 1.86 | 1.62 | 1.95 | 1.81 |
| 58 | 4.82 | O 86% | 1.00 | 2.41 | 1.76 | 1.72 |
| 59 | 4.96 | O 76% | 0.93 | 1.66 | 1.36 | 1.32 |
| 60 | 5.08 | O 53% | 0.33 | 0.89 | 1.20 | 0.81 |
| 61 | 5.18 | O 65% | 0.73 | 0.78 | 1.12 | 0.88 |
| 62 | 5.32 | O 76% | 0.08 | 0.00 | 0.59 | 0.23 |
| 63 | 5.36 | O 53% | 0.25 | 0.41 | 1.02 | 0.56 |
| 64 | 5.44 | O 54% | 0.58 | −0.21 | 0.35 | 0.24 |
| 65 | 5.50 | O 86% | 0.84 | 0.00 | 0.52 | 0.46 |
| 66 | 5.65 | In 51% | 0.71 | 1.41 | 0.82 | 0.98 |
| 67 | 5.79 | O 63% | 0.18 | 0.08 | 0.68 | 0.31 |
| 68 | 5.85 | O 57% | 0.63 | 0.82 | 0.60 | 0.68 |
| 69 | 6.03 | O 80% | 0.39 | 0.05 | 0.69 | 0.37 |
| 70 | 6.05 | O 79% | 0.43 | 0.42 | 1.58 | 0.81 |
| 71 | 6.17 | O 63% | 0.07 | 0.08 | 1.30 | 0.48 |
| 72 | 6.30 | O 74% | 0.81 | 1.01 | 1.01 | 0.95 |
| 73 | 6.35 | O 75% | 0.90 | 1.39 | 0.83 | 1.04 |
| 74 | 6.46 | O 65% | 1.20 | 1.76 | 1.17 | 1.38 |
| 75 | 6.57 | O 49% | 1.02 | 0.40 | −0.24 | 0.39 |
| 76 | 6.62 | O 75% | 0.86 | 1.02 | 0.96 | 0.95 |
| 77 | 6.68 | O 67% | 0.25 | 0.02 | 0.69 | 0.32 |
| 78 | 6.88 | O 66% | 0.98 | 0.74 | 1.68 | 1.13 |
| 79 | 7.15 | O 69% | 0.71 | 0.81 | 1.06 | 0.86 |
| 80 | 7.17 | O 84% | 0.51 | 0.60 | 0.64 | 0.58 |
| 81 | 7.23 | O 69% | 1.42 | 1.51 | 1.01 | 1.31 |
| 82 | 7.43 | O 73% | 1.21 | 1.23 | 2.19 | 1.54 |
| 83 | 7.52 | O 73% | 0.99 | 0.31 | 0.97 | 0.76 |
| 84 | 7.60 | O 76% | 1.29 | 1.14 | 1.43 | 1.29 |
| 85 | 7.89 | O 49% | 0.61 | 0.59 | 0.38 | 0.53 |
| 86 | 8.05 | O 73% | 1.59 | 0.91 | 1.57 | 1.36 |
| 87 | 8.30 | O 80% | 0.74 | 1.18 | 0.35 | 0.76 |
| 88 | 8.90 | O 79% | 1.65 | 2.72 | 1.76 | 2.05 |
| 89 | 10.11 | O 72% | 1.70 | 1.42 | 1.25 | 1.46 |
| 90 | 10.61 | O 88% | 2.46 | 0.85 | 0.72 | 1.34 |
| 91 | 11.27 | O 96% | 0.77 | 0.70 | −0.07 | 0.47 |
| 92 | 11.63 | O 90% | 0.97 | 1.81 | 0.35 | 1.05 |
| 93 | 11.98 | O 92% | 1.05 | 0.38 | −0.40 | 0.34 |
| 94 | 12.62 | O 90% | 1.15 | 2.23 | 0.48 | 1.29 |
| 95 | 13.34 | O 93% | 0.92 | 1.14 | −0.04 | 0.67 |
| 96 | 13.49 | O 94% | 1.02 | 1.37 | 0.13 | 0.84 |
| 97 | 13.89 | O 90% | 1.50 | 1.46 | 0.20 | 1.05 |
| 98 | 14.02 | O 89% | 0.76 | 1.16 | 0.22 | 0.72 |
| 99 | 14.99 | O 95% | 0.37 | 0.76 | −0.02 | 0.37 |
| 100 | 15.66 | O 94% | 0.60 | 0.49 | 0.21 | 0.43 |
| 101 | 15.78 | O 93% | 0.88 | 1.29 | 0.24 | 0.80 |
| 102 | 17.32 | O 96% | 0.81 | 0.33 | 0.48 | 0.54 |
| 103 | 18.01 | O 95% | 0.97 | 0.59 | 0.28 | 0.61 |
| 104 | 18.48 | O 95% | 0.67 | 0.96 | 0.30 | 0.64 |
| 105 | 19.15 | O 96% | 1.21 | 1.40 | 0.34 | 0.98 |
| 106 | 19.64 | O 97% | 0.48 | 0.70 | −0.05 | 0.37 |
| 107 | 20.86 | O 97% | 0.84 | 0.99 | 0.31 | 0.71 |
| 108 | 21.15 | O 96% | 0.90 | 1.15 | 0.21 | 0.75 |
| 109 | 21.39 | O 93% | 0.14 | 0.11 | −0.01 | 0.08 |
| 110 | 21.41 | O 94% | 0.04 | 0.17 | 0.08 | 0.10 |
| 111 | 21.48 | O 94% | 0.08 | 0.25 | 0.10 | 0.14 |
| 112 | 21.52 | O 95% | 0.17 | −0.09 | 0.03 | 0.04 |
| 113 | 21.76 | O 94% | 0.16 | 0.18 | 0.07 | 0.14 |
| 114 | 21.80 | O 94% | 0.02 | −0.02 | 0.06 | 0.02 |
| 115 | 21.86 | O 94% | 0.27 | 0.33 | 0.19 | 0.26 |
| 116 | 22.10 | O 94% | 0.32 | 0.25 | 0.15 | 0.24 |
| 117 | 22.34 | O 93% | 0.25 | 0.41 | 0.28 | 0.31 |
| 118 | 22.41 | O 93% | −0.09 | −0.10 | 0.14 | −0.01 |
| 119 | 22.44 | O 93% | −0.02 | −0.08 | 0.13 | 0.01 |
| 120 | 22.57 | O 92% | 0.08 | 0.08 | 0.10 | 0.09 |
| 121 | 22.59 | O 92% | −0.08 | 0.08 | 0.09 | 0.03 |
| 122 | 22.62 | O 94% | 0.20 | 0.08 | 0.09 | 0.12 |
| 123 | 22.79 | O 94% | 0.15 | −0.05 | 0.26 | 0.12 |
| 124 | 22.96 | O 93% | −0.12 | −0.09 | −0.16 | −0.13 |
| 125 | 24.24 | N 77% | −0.04 | 0.00 | −0.04 | −0.03 |
| 126 | 24.36 | N 76% | −0.05 | 0.03 | 0.06 | 0.01 |
| 127 | 24.55 | N 75% | −0.03 | −0.03 | −0.03 | −0.03 |
| 128 | 24.58 | N 76% | −0.02 | −0.01 | −0.06 | −0.03 |
| 129 | 24.70 | N 77% | 0.11 | 0.04 | −0.02 | 0.04 |
| 130 | 24.73 | N 77% | 0.14 | 0.06 | −0.04 | 0.05 |
| 131 | 24.74 | N 76% | −0.03 | −0.01 | 0.06 | 0.01 |
| 132 | 24.87 | N 74% | 0.01 | 0.05 | 0.11 | 0.06 |
| 133 | 31.43 | O 93% | 0.37 | 0.03 | 0.17 | 0.19 |
| 134 | 31.95 | O 97% | 0.11 | 0.10 | 0.07 | 0.09 |
| 135 | 31.96 | O 97% | 0.13 | 0.11 | 0.07 | 0.10 |
| 136 | 31.98 | O 96% | 0.03 | 0.04 | 0.09 | 0.05 |
| 137 | 32.05 | O 95% | 0.06 | 0.14 | 0.08 | 0.09 |
| 138 | 32.10 | O 96% | 0.08 | 0.15 | 0.13 | 0.12 |
| 139 | 32.27 | O 98% | 0.04 | 0.18 | 0.23 | 0.15 |
| 140 | 32.33 | O 98% | 0.09 | 0.11 | 0.18 | 0.13 |
| 141 | 38.67 | N 69% | 0.09 | 0.14 | −0.20 | 0.01 |
| 142 | 39.28 | N 71% | 0.18 | 0.09 | −0.05 | 0.07 |
| 143 | 39.51 | N 71% | 0.12 | 0.12 | 0.28 | 0.18 |
| 144 | 39.72 | N 70% | 0.16 | 0.15 | 0.02 | 0.11 |
| 145 | 39.87 | N 72% | 0.14 | 0.07 | 0.13 | 0.11 |
| 146 | 40.10 | N 69% | 0.12 | 0.23 | 0.17 | 0.17 |
| 147 | 40.86 | N 70% | 0.26 | 0.22 | 0.09 | 0.19 |
| 148 | 40.94 | N 70% | 0.07 | 0.20 | 0.30 | 0.19 |
| 149 | 43.23 | N 70% | −0.03 | 0.12 | 0.00 | 0.03 |
| 150 | 43.69 | N 70% | 0.13 | −0.05 | −0.21 | −0.04 |
| 151 | 44.14 | N 69% | 0.09 | 0.08 | 0.06 | 0.08 |
| 152 | 44.42 | N 69% | 0.06 | 0.02 | 0.19 | 0.09 |
| 153 | 44.76 | N 68% | 0.02 | 0.00 | 0.19 | 0.07 |
| 154 | 45.32 | N 69% | 0.20 | 0.04 | 0.24 | 0.16 |
| 155 | 46.11 | N 68% | 0.01 | −0.06 | 0.26 | 0.07 |
| 156 | 46.72 | N 68% | 0.02 | −0.12 | 0.16 | 0.02 |

Over the whole mesh, with the branches numbered by frequency at each wave vector:

| Branch | Range (THz) | Mean γ | Its standard deviation | Heat capacity at 300 K (k) | Mostly |
| --- | --- | --- | --- | --- | --- |
| 1 | 0.71i to 0.50 | −12.18 | 19.53 | 0.561 | O 40% |
| 2 | 0.21 to 0.68 | −6.95 | 3.56 | 0.999 | Ag 59% |
| 3 | 0.36 to 0.83 | −4.86 | 3.33 | 0.999 | Ag 60% |
| 4 | 0.52 to 0.90 | −3.28 | 2.43 | 0.999 | Ag 59% |
| 5 | 0.70 to 1.01 | −1.71 | 1.40 | 0.998 | Ag 60% |
| 6 | 0.89 to 1.13 | −0.67 | 1.17 | 0.998 | Ag 60% |
| 7 | 0.99 to 1.18 | −0.20 | 1.03 | 0.997 | Ag 66% |
| 8 | 1.08 to 1.25 | −0.04 | 1.04 | 0.997 | Ag 65% |
| 9 | 1.16 to 1.31 | 0.05 | 0.90 | 0.997 | Ag 66% |
| 10 | 1.20 to 1.40 | −0.04 | 0.86 | 0.996 | Ag 64% |
| 11 | 1.28 to 1.46 | 0.20 | 0.72 | 0.996 | Ag 67% |
| 12 | 1.35 to 1.50 | −0.01 | 0.70 | 0.996 | Ag 68% |
| 13 | 1.41 to 1.58 | 0.38 | 0.65 | 0.995 | Ag 68% |
| 14 | 1.45 to 1.67 | 0.51 | 0.65 | 0.995 | Ag 61% |
| 15 | 1.52 to 1.76 | 0.39 | 0.74 | 0.994 | Ag 54% |
| 16 | 1.62 to 1.83 | 0.37 | 0.74 | 0.994 | Ag 45% |
| 17 | 1.71 to 1.94 | 0.59 | 0.71 | 0.993 | Ag 43% |
| 18 | 1.80 to 1.98 | 0.56 | 0.67 | 0.992 | Ag 39% |
| 19 | 1.89 to 2.06 | 0.47 | 0.72 | 0.992 | O 40% |
| 20 | 1.96 to 2.16 | 0.35 | 0.63 | 0.991 | O 44% |
| 21 | 2.01 to 2.22 | 0.57 | 0.68 | 0.991 | O 45% |
| 22 | 2.09 to 2.30 | 0.77 | 0.61 | 0.990 | O 45% |
| 23 | 2.17 to 2.38 | 0.87 | 0.55 | 0.989 | O 46% |
| 24 | 2.25 to 2.44 | 0.94 | 0.48 | 0.989 | O 45% |
| 25 | 2.32 to 2.51 | 1.08 | 0.42 | 0.988 | O 46% |
| 26 | 2.39 to 2.54 | 1.02 | 0.46 | 0.987 | O 47% |
| 27 | 2.44 to 2.59 | 1.08 | 0.43 | 0.987 | O 48% |
| 28 | 2.52 to 2.63 | 1.11 | 0.44 | 0.986 | O 52% |
| 29 | 2.60 to 2.72 | 1.07 | 0.48 | 0.985 | O 52% |
| 30 | 2.65 to 2.77 | 1.13 | 0.44 | 0.985 | O 52% |
| 31 | 2.70 to 2.85 | 1.18 | 0.45 | 0.984 | O 52% |
| 32 | 2.77 to 2.90 | 1.08 | 0.48 | 0.983 | O 54% |
| 33 | 2.83 to 2.96 | 1.09 | 0.47 | 0.982 | O 53% |
| 34 | 2.86 to 3.04 | 1.27 | 0.45 | 0.981 | O 56% |
| 35 | 2.95 to 3.12 | 1.21 | 0.44 | 0.981 | O 56% |
| 36 | 3.04 to 3.19 | 1.34 | 0.35 | 0.980 | O 55% |
| 37 | 3.11 to 3.24 | 1.48 | 0.40 | 0.979 | O 57% |
| 38 | 3.17 to 3.30 | 1.57 | 0.42 | 0.978 | O 57% |
| 39 | 3.26 to 3.38 | 1.48 | 0.38 | 0.977 | O 56% |
| 40 | 3.33 to 3.44 | 1.35 | 0.35 | 0.976 | O 55% |
| 41 | 3.38 to 3.54 | 1.47 | 0.37 | 0.975 | O 59% |
| 42 | 3.44 to 3.59 | 1.38 | 0.36 | 0.974 | O 56% |
| 43 | 3.52 to 3.68 | 1.18 | 0.31 | 0.973 | O 55% |
| 44 | 3.61 to 3.73 | 1.21 | 0.31 | 0.972 | O 56% |
| 45 | 3.65 to 3.82 | 1.30 | 0.34 | 0.971 | O 59% |
| 46 | 3.74 to 3.89 | 1.16 | 0.30 | 0.970 | O 59% |
| 47 | 3.82 to 4.00 | 0.98 | 0.28 | 0.968 | O 63% |
| 48 | 3.89 to 4.07 | 0.87 | 0.25 | 0.967 | O 65% |
| 49 | 4.01 to 4.11 | 0.94 | 0.21 | 0.965 | O 70% |
| 50 | 4.08 to 4.21 | 1.04 | 0.23 | 0.964 | O 67% |
| 51 | 4.13 to 4.33 | 1.07 | 0.27 | 0.963 | O 66% |
| 52 | 4.22 to 4.36 | 1.08 | 0.27 | 0.962 | O 67% |
| 53 | 4.29 to 4.40 | 0.94 | 0.25 | 0.960 | O 65% |
| 54 | 4.38 to 4.55 | 0.92 | 0.21 | 0.959 | O 63% |
| 55 | 4.45 to 4.63 | 0.90 | 0.21 | 0.957 | O 63% |
| 56 | 4.59 to 4.74 | 1.08 | 0.26 | 0.955 | O 65% |
| 57 | 4.65 to 4.84 | 1.24 | 0.26 | 0.953 | O 67% |
| 58 | 4.75 to 4.90 | 1.37 | 0.23 | 0.952 | O 72% |
| 59 | 4.81 to 4.98 | 1.32 | 0.22 | 0.950 | O 71% |
| 60 | 4.85 to 5.10 | 1.19 | 0.30 | 0.949 | O 68% |
| 61 | 4.98 to 5.16 | 1.13 | 0.24 | 0.947 | O 71% |
| 62 | 5.09 to 5.33 | 0.87 | 0.34 | 0.945 | O 67% |
| 63 | 5.18 to 5.42 | 0.51 | 0.27 | 0.942 | O 68% |
| 64 | 5.28 to 5.51 | 0.59 | 0.26 | 0.940 | O 72% |
| 65 | 5.41 to 5.58 | 0.27 | 0.31 | 0.938 | O 73% |
| 66 | 5.51 to 5.73 | 0.40 | 0.26 | 0.935 | O 61% |
| 67 | 5.68 to 5.88 | 0.70 | 0.23 | 0.932 | O 75% |
| 68 | 5.81 to 5.98 | 0.49 | 0.23 | 0.929 | O 74% |
| 69 | 5.96 to 6.07 | 0.68 | 0.24 | 0.926 | O 74% |
| 70 | 6.04 to 6.16 | 0.72 | 0.18 | 0.924 | O 70% |
| 71 | 6.12 to 6.26 | 0.82 | 0.19 | 0.922 | O 70% |
| 72 | 6.20 to 6.37 | 0.87 | 0.21 | 0.920 | O 74% |
| 73 | 6.27 to 6.44 | 0.82 | 0.28 | 0.918 | O 70% |
| 74 | 6.37 to 6.58 | 0.72 | 0.34 | 0.915 | O 64% |
| 75 | 6.53 to 6.64 | 0.65 | 0.25 | 0.912 | O 71% |
| 76 | 6.62 to 6.75 | 0.46 | 0.35 | 0.910 | O 70% |
| 77 | 6.70 to 6.87 | 0.94 | 0.71 | 0.907 | O 69% |
| 78 | 6.79 to 6.98 | 1.32 | 0.59 | 0.905 | O 66% |
| 79 | 6.94 to 7.12 | 0.91 | 0.35 | 0.901 | O 61% |
| 80 | 7.13 to 7.27 | 0.70 | 0.20 | 0.896 | O 71% |
| 81 | 7.24 to 7.38 | 0.87 | 0.20 | 0.894 | O 68% |
| 82 | 7.33 to 7.48 | 1.32 | 0.22 | 0.890 | O 69% |
| 83 | 7.49 to 7.62 | 1.01 | 0.27 | 0.887 | O 77% |
| 84 | 7.61 to 7.82 | 1.09 | 0.17 | 0.883 | O 68% |
| 85 | 7.76 to 7.97 | 0.88 | 0.21 | 0.879 | O 63% |
| 86 | 7.90 to 8.07 | 1.36 | 0.27 | 0.875 | O 76% |
| 87 | 8.32 to 8.74 | 0.79 | 0.06 | 0.858 | O 75% |
| 88 | 8.86 to 8.97 | 1.79 | 0.18 | 0.847 | O 74% |
| 89 | 9.95 to 10.15 | 1.57 | 0.09 | 0.811 | O 80% |
| 90 | 10.57 to 10.69 | 1.25 | 0.04 | 0.790 | O 85% |
| 91 | 10.98 to 11.32 | 0.59 | 0.08 | 0.773 | O 94% |
| 92 | 11.32 to 11.91 | 0.87 | 0.14 | 0.758 | O 92% |
| 93 | 11.66 to 12.47 | 0.56 | 0.14 | 0.743 | O 92% |
| 94 | 11.89 to 13.10 | 1.02 | 0.20 | 0.726 | O 93% |
| 95 | 12.78 to 13.43 | 0.98 | 0.27 | 0.707 | O 92% |
| 96 | 13.44 to 13.92 | 1.19 | 0.17 | 0.682 | O 92% |
| 97 | 13.77 to 14.69 | 0.62 | 0.27 | 0.657 | O 92% |
| 98 | 14.06 to 15.16 | 0.62 | 0.25 | 0.640 | O 93% |
| 99 | 14.93 to 15.34 | 0.43 | 0.16 | 0.625 | O 94% |
| 100 | 15.51 to 15.73 | 0.61 | 0.10 | 0.610 | O 93% |
| 101 | 15.82 to 16.54 | 0.47 | 0.14 | 0.586 | O 93% |
| 102 | 17.30 to 17.86 | 0.63 | 0.13 | 0.542 | O 94% |
| 103 | 17.76 to 18.06 | 0.62 | 0.10 | 0.525 | O 94% |
| 104 | 18.15 to 18.96 | 0.68 | 0.08 | 0.502 | O 95% |
| 105 | 19.16 to 19.64 | 0.94 | 0.05 | 0.474 | O 96% |
| 106 | 19.65 to 19.93 | 0.33 | 0.03 | 0.461 | O 96% |
| 107 | 20.85 to 20.95 | 0.82 | 0.07 | 0.424 | O 96% |
| 108 | 20.99 to 21.26 | 0.66 | 0.07 | 0.418 | O 96% |
| 109 | 21.39 to 21.40 | 0.08 | 0.00 | 0.409 | O 93% |
| 110 | 21.40 to 21.43 | 0.08 | 0.02 | 0.408 | O 94% |
| 111 | 21.48 to 21.49 | 0.14 | 0.00 | 0.406 | O 94% |
| 112 | 21.52 to 21.53 | 0.04 | 0.00 | 0.404 | O 95% |
| 113 | 21.74 to 21.76 | 0.17 | 0.01 | 0.397 | O 94% |
| 114 | 21.78 to 21.80 | −0.02 | 0.02 | 0.396 | O 94% |
| 115 | 21.85 to 21.87 | 0.27 | 0.00 | 0.394 | O 94% |
| 116 | 22.10 to 22.10 | 0.24 | 0.00 | 0.386 | O 94% |
| 117 | 22.34 to 22.35 | 0.32 | 0.01 | 0.379 | O 93% |
| 118 | 22.40 to 22.42 | 0.00 | 0.01 | 0.377 | O 93% |
| 119 | 22.43 to 22.44 | 0.00 | 0.01 | 0.376 | O 93% |
| 120 | 22.57 to 22.58 | 0.08 | 0.02 | 0.372 | O 92% |
| 121 | 22.57 to 22.59 | 0.03 | 0.02 | 0.372 | O 92% |
| 122 | 22.62 to 22.63 | 0.11 | 0.00 | 0.371 | O 94% |
| 123 | 22.79 to 22.80 | 0.12 | 0.00 | 0.366 | O 94% |
| 124 | 22.94 to 22.97 | −0.13 | 0.00 | 0.361 | O 93% |
| 125 | 24.25 to 24.36 | −0.01 | 0.02 | 0.323 | N 77% |
| 126 | 24.36 to 24.40 | 0.00 | 0.02 | 0.321 | N 76% |
| 127 | 24.54 to 24.56 | −0.02 | 0.00 | 0.316 | N 75% |
| 128 | 24.58 to 24.59 | −0.03 | 0.01 | 0.315 | N 76% |
| 129 | 24.65 to 24.71 | 0.05 | 0.01 | 0.313 | N 77% |
| 130 | 24.71 to 24.73 | 0.05 | 0.00 | 0.312 | N 77% |
| 131 | 24.73 to 24.75 | 0.01 | 0.00 | 0.311 | N 76% |
| 132 | 24.86 to 24.87 | 0.06 | 0.00 | 0.308 | N 74% |
| 133 | 31.43 to 31.47 | 0.19 | 0.00 | 0.168 | O 93% |
| 134 | 31.93 to 31.95 | 0.07 | 0.01 | 0.160 | O 97% |
| 135 | 31.95 to 31.98 | 0.10 | 0.01 | 0.159 | O 97% |
| 136 | 31.99 to 32.02 | 0.07 | 0.01 | 0.159 | O 97% |
| 137 | 32.05 to 32.08 | 0.10 | 0.01 | 0.158 | O 95% |
| 138 | 32.08 to 32.12 | 0.11 | 0.00 | 0.157 | O 96% |
| 139 | 32.26 to 32.31 | 0.15 | 0.00 | 0.154 | O 98% |
| 140 | 32.29 to 32.37 | 0.13 | 0.00 | 0.154 | O 98% |
| 141 | 38.67 to 38.86 | 0.05 | 0.02 | 0.078 | N 69% |
| 142 | 39.21 to 39.41 | 0.09 | 0.01 | 0.074 | N 71% |
| 143 | 39.49 to 39.67 | 0.11 | 0.03 | 0.072 | N 71% |
| 144 | 39.71 to 39.91 | 0.10 | 0.02 | 0.070 | N 70% |
| 145 | 39.87 to 40.36 | 0.17 | 0.02 | 0.068 | N 70% |
| 146 | 40.16 to 40.64 | 0.11 | 0.03 | 0.065 | N 70% |
| 147 | 40.69 to 40.98 | 0.19 | 0.05 | 0.062 | N 70% |
| 148 | 40.96 to 41.41 | 0.20 | 0.02 | 0.060 | N 70% |
| 149 | 43.16 to 43.26 | 0.04 | 0.01 | 0.048 | N 70% |
| 150 | 43.70 to 44.07 | −0.02 | 0.02 | 0.044 | N 70% |
| 151 | 44.15 to 44.40 | 0.09 | 0.01 | 0.042 | N 69% |
| 152 | 44.38 to 44.63 | 0.08 | 0.02 | 0.041 | N 69% |
| 153 | 44.68 to 44.96 | 0.06 | 0.02 | 0.040 | N 69% |
| 154 | 45.25 to 45.65 | 0.16 | 0.02 | 0.037 | N 69% |
| 155 | 45.97 to 46.54 | 0.11 | 0.01 | 0.034 | N 68% |
| 156 | 46.60 to 47.10 | 0.02 | 0.01 | 0.032 | N 68% |

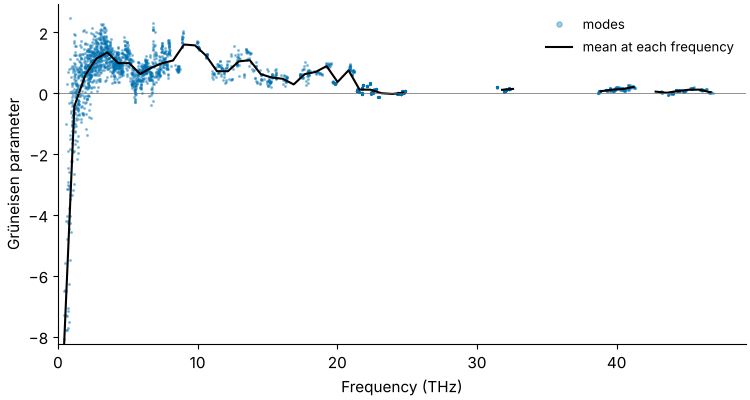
The volume Grüneisen parameters of 2,500 modes of S5 picked at random from the mesh, of which 19 lie outside the plot. A positive one softens as the crystal swells. Modes with a negative one hold 12.1% of the heat capacity at 300 K.

#### Expansion to first order

Warming at a fixed cell builds up a thermal pressure, positive in compression, whose slope with temperature is Σ c·γᵢ/V over the modes, where c is a mode's heat capacity. Letting the cell yield turns that into α = S·Σ c·γ/V. At 300 K, Cv = 2.0609 k per atom and V = 12.827 Å³ per atom, so Cv/V = 2.2182 MPa/K.

| Direction | γ, weighted by heat capacity | Thermal pressure's slope (MPa/K) | α (10⁻⁶/K) |
| --- | --- | --- | --- |
| xx | 0.768 | 1.703 | 30.23 |
| yy | 0.652 | 1.445 | 10.39 |
| zz | −0.012 | −0.026 | −14.84 |
| yz | −0.116 | −0.258 | 30.07 |
| xz | −0.260 | −0.577 | −131.02 |
| xy | 0.028 | 0.061 | −4.31 |

The first three add up to a volume coefficient of 25.8×10⁻⁶/K, and the shears are engineering strains. The tensor's principal values are −63.2, 10.4, 78.6×10⁻⁶/K. Zero-point motion alone swells the static cell by 0.70% in volume. The heat capacity at constant pressure adds T·V·α·C·α, which is 0.0375 k per atom at 300 K.

| T (K) | γ = αBV/Cv | α along a (10⁻⁶/K) | along b | along c | α volume | Volume over the static one (%) | Cp (J/(K mol of atoms)) |
| --- | --- | --- | --- | --- | --- | --- | --- |
| 30 | −0.547 | 19.77 | 0.85 | −25.70 | −5.89 | 0.684 | 3.215 |
| 40 | −0.171 | 22.93 | 2.02 | −26.75 | −2.66 | 0.680 | 4.648 |
| 50 | 0.034 | 24.95 | 2.98 | −26.80 | 0.68 | 0.679 | 5.959 |
| 75 | 0.269 | 27.53 | 4.71 | −25.47 | 7.73 | 0.690 | 8.594 |
| 100 | 0.364 | 28.78 | 5.92 | −23.97 | 12.71 | 0.716 | 10.450 |
| 125 | 0.412 | 29.63 | 6.88 | −22.84 | 16.24 | 0.752 | 11.818 |
| 150 | 0.437 | 30.29 | 7.68 | −22.05 | 18.81 | 0.796 | 12.913 |
| 200 | 0.455 | 31.27 | 8.91 | −21.10 | 22.23 | 0.900 | 14.696 |
| 250 | 0.454 | 31.93 | 9.78 | −20.60 | 24.35 | 1.016 | 16.178 |
| 300 | 0.446 | 32.38 | 10.39 | −20.29 | 25.78 | 1.142 | 17.447 |
| 350 | 0.437 | 32.70 | 10.82 | −20.09 | 26.78 | 1.273 | 18.537 |
| 400 | 0.429 | 32.92 | 11.14 | −19.95 | 27.52 | 1.409 | 19.471 |

Under 30 K the mesh is too coarse for the few modes that count. By 450 K the strain from warming has passed 1.7% in the mean or 3% in one direction, and a theory of first order gives no value.

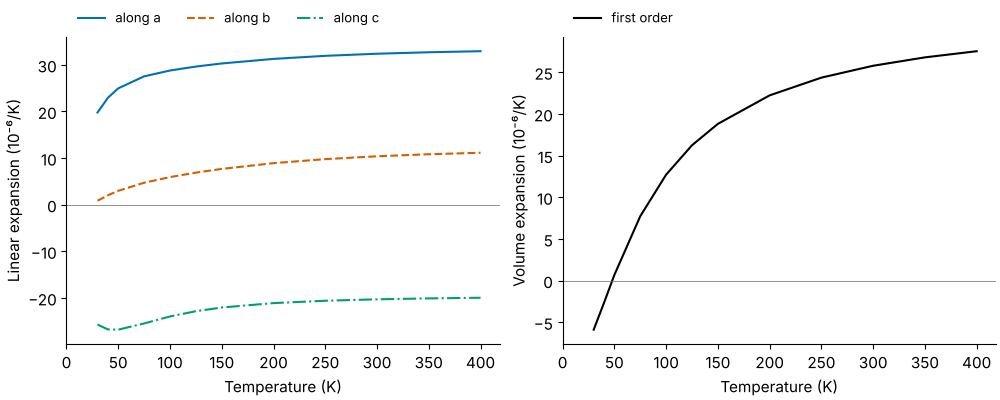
The coefficients of thermal expansion of S5, along the conventional cell's axes to first order (left) and of its volume (right). The first-order curves end before the strain from warming passes 1.7% in the mean or 3% in one direction.

#### The quasi-harmonic approximation over volume

At each of these volumes the cell's shape and the atoms were relaxed in the static potential, and the phonons were calculated again. Energies are in meV per atom, the static one being measured from the static minimum.

| Change (%) | Volume (Å³/atom) | Static energy | Static pressure (GPa) | Lowest mode (THz) | Mean (THz) | Phonons' free energy at 0 K | 300 K | 600 K | 900 K | In the fit |
| --- | --- | --- | --- | --- | --- | --- | --- | --- | --- | --- |
| −3.5 | 12.379 | 0.66 | 1.446 | 0.17 | 13.925 | 86.39 | 46.62 | −50.39 | −181.52 | no |
| −2.0 | 12.571 | 0.60 | 0.738 | 0.55i | 13.810 | 85.68 | 44.60 | −53.94 | −186.51 | no |
| −1.0 | 12.699 | 0.15 | 0.384 | 0.43i | 13.770 | 85.43 | 43.73 | −55.71 | −189.26 | no |
| 0.0 | 12.827 | 0.00 | 0.000 | 0.71i | 13.729 | 85.17 | 43.35 | −56.24 | −189.92 | no |
| 1.0 | 12.956 | 0.16 | −0.389 | 0.81i | 13.691 | 84.94 | 42.85 | −57.12 | −191.19 | no |
| 2.0 | 13.084 | 0.57 | −0.714 | 0.89i | 13.659 | 84.74 | 42.44 | −57.76 | −192.03 | no |
| 3.5 | 13.276 | 1.73 | −1.213 | 0.93i | 13.590 | 84.32 | 41.17 | −60.15 | −195.56 | no |
| 5.0 | 13.469 | 3.46 | −1.658 | 0.81i | 13.542 | 84.01 | 40.37 | −61.75 | −198.02 | no |
| 7.0 | 13.725 | 6.52 | −2.147 | 0.70i | 13.473 | 83.59 | 39.10 | −64.14 | −201.57 | no |
| 9.5 | 14.046 | 10.84 | −1.567 | 0.25i | 13.545 | 84.03 | 39.81 | −63.10 | −200.24 | no |

Modes that are imaginary or under 0.1 THz are left out of the sums, and take their entropy with them. So the fit uses the longest run of volumes round the static one in which a real lowest mode keeps a third of its frequency, the share that is left out changes by under 0.05%, the cell relaxed, and the results lie on smooth curves.

Fewer than five volumes remain, or the least free energy lies outside them even at 0 K, so this route gives no value.

#### Error bars

The first-order calculation was repeated with a supercell of 1456 atoms, a mesh of 8×4×4 and strains of ±1.0%. Its lowest mode is 0.69i THz. At 300 K the two runs give the following.

| Run | α along a (10⁻⁶/K) | along b | along c | α volume | γ = αBV/Cv | Static B (GPa) | Cp (J/(K mol of atoms)) | Entropy (J/(K mol of atoms)) |
| --- | --- | --- | --- | --- | --- | --- | --- | --- |
| Main | 32.38 | 10.39 | −20.29 | 25.78 | 0.45 | 38.39 | 17.45 | 24.79 |
| Repeated | −3.70 | 8.32 | 13.81 | 56.68 | 0.98 | 38.35 | 17.53 | 24.77 |

| Value | Source | Arithmetic | Change |
| --- | --- | --- | --- |
| Volume expansion, first order (10⁻⁶/K) | supercell, mesh and strain | 56.68 − 25.78 | 30.90 |
| Grüneisen parameter, αBV/Cv | supercell, mesh and strain | 0.98 − 0.45 | 0.53 |
| Cp (J/(K mol of atoms)) | supercell, mesh and strain | 17.53 − 17.45 | 0.08 |
| Cp (J/(K mol of atoms)) | the expansion's bar | 2 × 30.90/152.26 × 0.31, which is Cp − Cv; 152.26 is the sum of the principal expansions without their signs | 0.13 |
| Vibrational entropy (J/(K mol of atoms)) | supercell, mesh and strain | 24.77 − 24.79 | −0.02 |
| Static bulk modulus (GPa) | supercell, mesh and strain | 38.35 − 38.39 | −0.04 |

A value's bar is the root of the sum of the squares of its changes, and at least one in the last place that is printed.

### The polymorph's values

| At 300 K | Value | Error bar | The bar covers |
| --- | --- | --- | --- |
| Volume expansion, first order (10⁻⁶/K) | 25.8 | ±30.9 | supercell, mesh and strain |
| Grüneisen parameter, αBV/Cv | 0.45 | ±0.53 | supercell, mesh and strain |
| Cp (J/(K mol of atoms)) | 17.45 | ±0.15 | supercell, mesh and strain; the expansion's bar |
| Vibrational entropy (J/(K mol of atoms)) | 24.79 | ±0.02 | supercell, mesh and strain |
| Static bulk modulus (GPa) | 38.4 | ±0.1 | supercell, mesh and strain |
| Cp (J/(g K)) | 0.463 | ±0.004 | supercell, mesh and strain; the expansion's bar |
| Debye temperature of the hot limit, from the mean square frequency (K) | 1179 | not calculated | nothing |

The linear expansion of S5 at 300 K, to first order and in 10⁻⁶/K, is:

| Run | Along a | Along b | Along c | Least principal value | Middle | Greatest |
| --- | --- | --- | --- | --- | --- | --- |
| Main | 32.4 | 10.4 | −20.3 | −63.2 | 10.4 | 78.6 |
| Repeated with other settings | −3.7 | 8.3 | 13.8 | −18.4 | 4.3 | 70.8 |

As a test, six supercells were drawn from the harmonic phonons' own distribution of displacements, with zero-point motion. This is the rms force that the harmonic constants miss in them, as a share of the whole, at the first of 100, 300 and 600 K where it passes 40%. The test's supercell is smaller than the phonons', and has harmonic constants of its own. A large share need not shift an element's mean frequency much.

| T (K) | All atoms of S5 | N | O | Ag | In |
| --- | --- | --- | --- | --- | --- |
| 100 | 28% | 22% | 32% | 44% | 22% |
| 300 | 47% | 30% | 56% | 68% | 31% |

No bar covers anharmonicity beyond the quasi-harmonic level or the functional's error. Over all directions, the two runs' linear expansions of S5 differ by up to 100.6 × 10⁻⁶/K, or 71% of the range of the main run's principal values, so the anisotropy isn't resolved. For S5 the route over volume gave too little to compare with, so the expansion's bar lacks the two theories' difference, which may be its largest part. For these phonons DFT's structure of S5 was relaxed afresh in the learned potential, which changed it by 1.0% in volume and up to 0.39 Å in an atom's place. The phonons are those of the result, which can differ from the search's structure too. With the force constants interpolated between the supercell's own wave vectors, S5 has imaginary modes down to 0.73i THz, which are left out of any sum that meets them. At q = (1/2, 1/2, 1/2) in the conventional cell's reciprocal axes, interpolation gives 0.73i THz, and a supercell that holds that wave vector gives 0.69i THz. So the structure may distort when cold, and values that hang on the lowest modes are unsure. In S5 47% of the rms force at 300 K isn't harmonic, so its values at that temperature and above are rough. For Ag in S5 44% of the rms force isn't harmonic at 100 K, so that element's motion is rough from there. No separate long-range electric term is added to the phonons, so the splitting of longitudinal from transverse optical modes is missing at Γ and rough near it. Values above room temperature assume that the phase survives.



## Inelastic neutron scattering of polymorph S5

The phonons here are calculated in the learned interatomic potential that was used for the structure search.

A neutron that creates a phonon loses that phonon's energy, so the scattering at each momentum transfer Q maps the spectrum. For one mode of angular frequency ω and eigenvector e, the strength is |Σ b·exp(−Q·U·Q/2)·(Q·e)/√m|²·(n + 1)·ħ/(2ω). Σ runs over the primitive cell's N atoms, b is the natural element's coherent scattering length in pymatgen's table, U the atom's mean square displacement, m its mass and n the mode's occupation. The dynamical matrix is taken at Q with the atoms' positions in its phases, so e already holds the phase factor through which the atoms interfere. S(Q, E) is the sum of the strengths in an energy bin, averaged over the directions of Q, and divided by N and by the bin's width. Modes under 0.1 THz are left out.

### Polymorph S5

The phonons are the learned potential's, from a supercell of 3172 atoms. In each of 40 shells of Q, 0.25 1/Å thick, 100 vectors were drawn at random. The table gives S(Q, E) in thousandths of fm² per meV and atom, averaged over ranges of Q in 1/Å. Empty rows are skipped. Below the optical modes the scattering comes from few of the vectors, and is the least sure. Warming fills the low modes, but its thermal factor also weakens every one-phonon line, so the warm spectrum can lie under the cold one at high energies.

| Energy (meV) | 20 K, Q 0 to 2 | 20 K, Q 2 to 4 | 20 K, Q 4 to 6 | 20 K, Q 6 to 8 | 20 K, Q 8 to 10 | 300 K, Q 2 to 10 |
| --- | --- | --- | --- | --- | --- | --- |
| 0.0 to 2.6 | 9.5 | 63.5 | 205.7 | 387.6 | 423.8 | 748.3 |
| 2.6 to 5.2 | 10.1 | 72.2 | 200.9 | 363.9 | 446.9 | 472.7 |
| 5.2 to 7.8 | 8.0 | 56.6 | 152.6 | 266.1 | 336.6 | 252.5 |
| 7.8 to 10.4 | 9.8 | 60.8 | 150.2 | 277.1 | 341.0 | 195.9 |
| 10.4 to 13.0 | 10.6 | 58.5 | 146.3 | 271.3 | 332.6 | 159.6 |
| 13.0 to 15.6 | 9.0 | 43.5 | 116.7 | 207.3 | 253.3 | 105.8 |
| 15.6 to 18.2 | 9.3 | 38.9 | 99.7 | 174.1 | 214.6 | 80.1 |
| 18.2 to 20.8 | 6.8 | 27.8 | 71.5 | 132.2 | 157.1 | 53.9 |
| 20.8 to 23.4 | 5.1 | 21.6 | 57.8 | 104.3 | 126.6 | 42.4 |
| 23.4 to 26.0 | 4.1 | 18.6 | 48.8 | 88.8 | 110.4 | 34.8 |
| 26.0 to 28.6 | 4.3 | 17.5 | 45.9 | 85.2 | 109.8 | 32.5 |
| 28.6 to 31.2 | 2.5 | 11.2 | 30.0 | 56.0 | 68.8 | 20.3 |
| 31.2 to 33.8 | 2.0 | 9.2 | 25.9 | 48.6 | 61.8 | 18.1 |
| 33.8 to 36.4 | 0.4 | 2.3 | 5.5 | 9.9 | 14.5 | 4.8 |
| 36.4 to 39.0 | 0.4 | 2.3 | 5.2 | 9.6 | 12.9 | 4.6 |
| 39.0 to 41.6 | 0.2 | 1.5 | 3.7 | 6.8 | 9.4 | 3.2 |
| 41.6 to 44.1 | 0.3 | 2.1 | 5.4 | 10.4 | 14.1 | 4.7 |
| 44.1 to 46.7 | 0.3 | 2.2 | 5.8 | 10.1 | 14.8 | 5.6 |
| 46.7 to 49.3 | 0.3 | 2.8 | 7.8 | 12.7 | 19.9 | 7.3 |
| 49.3 to 51.9 | 0.2 | 2.0 | 5.2 | 9.4 | 12.9 | 5.0 |
| 51.9 to 54.5 | 0.3 | 1.9 | 5.8 | 10.1 | 14.1 | 5.5 |
| 54.5 to 57.1 | 0.2 | 1.8 | 4.7 | 8.5 | 12.1 | 4.5 |
| 57.1 to 59.7 | 0.2 | 1.2 | 3.6 | 5.4 | 8.8 | 3.1 |
| 59.7 to 62.3 | 0.3 | 2.0 | 4.8 | 8.3 | 12.0 | 4.5 |
| 62.3 to 64.9 | 0.6 | 2.9 | 7.3 | 12.9 | 18.7 | 6.9 |
| 64.9 to 67.5 | 0.2 | 0.9 | 2.8 | 4.4 | 6.5 | 2.4 |
| 67.5 to 70.1 | 0.1 | 0.4 | 1.2 | 1.8 | 2.8 | 1.0 |
| 70.1 to 72.7 | 0.2 | 1.1 | 2.6 | 5.0 | 7.2 | 2.6 |
| 72.7 to 75.3 | 0.3 | 1.5 | 3.8 | 6.9 | 10.7 | 3.8 |
| 75.3 to 77.9 | 0.2 | 1.0 | 2.5 | 4.7 | 7.0 | 2.5 |
| 77.9 to 80.5 | 0.2 | 0.8 | 2.7 | 3.7 | 6.0 | 2.1 |
| 80.5 to 83.1 | 0.3 | 1.5 | 4.3 | 7.7 | 10.7 | 3.9 |
| 85.7 to 88.3 | 0.5 | 2.1 | 5.6 | 9.8 | 14.7 | 4.9 |
| 88.3 to 90.9 | 1.0 | 4.3 | 23.7 | 35.3 | 40.6 | 7.2 |
| 90.9 to 93.5 | 0.8 | 3.7 | 19.9 | 30.0 | 36.5 | 6.8 |
| 93.5 to 96.1 | 0.4 | 1.9 | 9.9 | 14.4 | 17.2 | 3.3 |
| 98.7 to 101.3 | 0.2 | 4.2 | 13.0 | 19.5 | 30.6 | 6.5 |
| 101.3 to 103.9 | 0.9 | 12.7 | 38.7 | 61.0 | 87.7 | 19.0 |
| 129.8 to 132.4 | 0.8 | 2.7 | 8.5 | 13.1 | 17.1 | 3.0 |
| 132.4 to 135.0 | 0.8 | 2.4 | 8.3 | 13.0 | 17.2 | 3.2 |
| 158.4 to 161.0 | 0.1 | 2.0 | 3.3 | 6.0 | 9.4 | 1.7 |
| 161.0 to 163.6 | 0.2 | 3.2 | 4.8 | 9.9 | 15.3 | 2.7 |
| 163.6 to 166.2 | 0.4 | 4.6 | 7.4 | 13.2 | 22.8 | 4.2 |
| 166.2 to 168.8 | 0.2 | 3.0 | 4.4 | 8.2 | 13.9 | 2.5 |
| 168.8 to 171.4 | 0.3 | 3.5 | 5.3 | 9.8 | 18.1 | 3.2 |
| 176.6 to 179.2 | 0.1 | 1.8 | 3.1 | 5.0 | 9.4 | 1.5 |
| 179.2 to 181.8 | 0.1 | 1.0 | 1.5 | 2.5 | 4.4 | 0.7 |
| 181.8 to 184.4 | 0.3 | 4.5 | 6.9 | 12.4 | 22.9 | 4.2 |
| 184.4 to 187.0 | 0.1 | 1.9 | 2.9 | 5.1 | 9.4 | 1.7 |
| 187.0 to 189.6 | 0.1 | 1.8 | 2.8 | 4.7 | 9.2 | 1.8 |
| 189.6 to 192.2 | 0.1 | 1.7 | 2.5 | 5.0 | 8.5 | 1.6 |
| 192.2 to 194.8 | 0.1 | 1.9 | 2.8 | 4.7 | 10.0 | 1.6 |
| 194.8 to 197.4 | 0.0 | 0.0 | 0.0 | 0.0 | 0.0 | 0.0 |

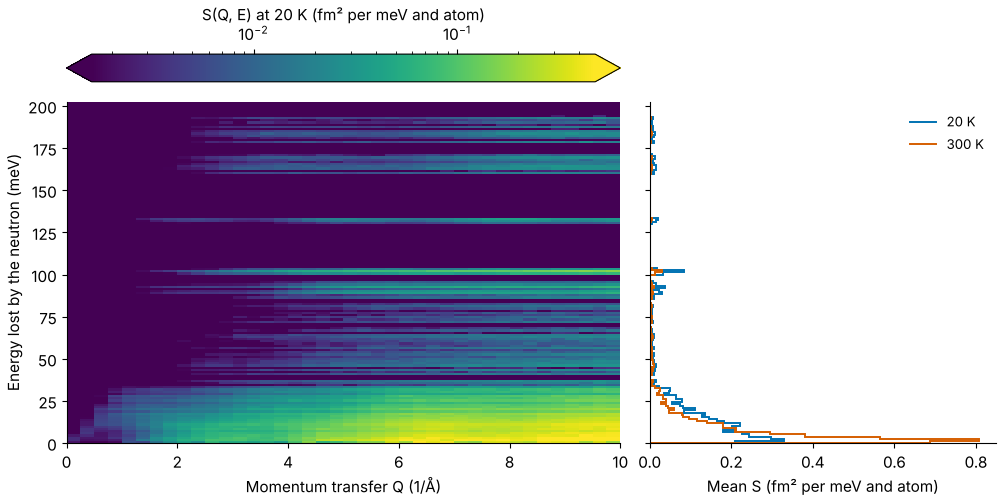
The coherent one-phonon scattering by a powder of S5 at 20 K (left, on a logarithmic scale), and its mean over Q from 2 to 10 1/Å at two temperatures (right). The speckle comes from sampling 100 vectors in each shell of Q.

These are the peaks of the mean spectrum at 20 K. A peak is a bin, 1.30 meV wide, that stands over three combined standard errors above the dip between it and any higher one. The search starts after the first bin that lies wholly above 0.1 THz, and at most the ten highest are listed. The spectrum is highest at 1.9 meV, with S = 0.3301 ±0.0069, but that bin doesn't pass this test, so the table omits it.

| Energy (meV) | THz | S (fm² per meV and atom) | Standard error of S over ten batches of directions |
| --- | --- | --- | --- |
| 11.0 | 2.67 | 0.2212 | ±0.0016 |
| 17.5 | 4.24 | 0.1350 | ±0.0010 |
| 20.1 | 4.87 | 0.1106 | ±0.0014 |
| 25.3 | 6.12 | 0.0787 | ±0.0009 |
| 31.8 | 7.69 | 0.0487 | ±0.0009 |
| 37.0 | 8.95 | 0.0150 | ±0.0003 |
| 88.9 | 21.51 | 0.0295 | ±0.0004 |
| 92.8 | 22.45 | 0.0372 | ±0.0004 |
| 101.9 | 24.65 | 0.0832 | ±0.0010 |
| 133.1 | 32.18 | 0.0202 | ±0.0002 |

### Limits

As a test, six supercells were drawn from the harmonic phonons' own distribution of displacements, with zero-point motion. This is the rms force that the harmonic constants miss in them, as a share of the whole, at the first of 100, 300 and 600 K where it passes 40%. The test's supercell is smaller than the phonons', and has harmonic constants of its own. A large share need not shift an element's mean frequency much.

| T (K) | All atoms of S5 | N | O | Ag | In |
| --- | --- | --- | --- | --- | --- |
| 100 | 28% | 22% | 32% | 44% | 22% |
| 300 | 47% | 30% | 56% | 68% | 31% |

The bars cover the sampling alone. Incoherent scattering, absorption, scattering by several phonons and the modes' widths are left out, as is which Q and E an instrument can reach. For these phonons DFT's structure of S5 was relaxed afresh in the learned potential, which changed it by 1.0% in volume and up to 0.39 Å in an atom's place. The phonons are those of the result, which can differ from the search's structure too. With the force constants interpolated between the supercell's own wave vectors, S5 has imaginary modes down to 0.73i THz, which are left out of any sum that meets them. At q = (1/2, 1/2, 1/2) in the conventional cell's reciprocal axes, interpolation gives 0.73i THz, and a supercell that holds that wave vector gives 0.69i THz. So the structure may distort when cold, and values that hang on the lowest modes are unsure. In S5 47% of the rms force at 300 K isn't harmonic, so its values at that temperature and above are rough. For Ag in S5 44% of the rms force isn't harmonic at 100 K, so that element's motion is rough from there. No separate long-range electric term is added to the phonons, so the splitting of longitudinal from transverse optical modes is missing at Γ and rough near it. Neutrons are strongly absorbed by natural In, and that absorption is left out.

## Powder patterns and thermal motion of polymorph S5

DFT here is VASP in r²SCAN+rVV10.

The phonons here are calculated in the learned interatomic potential that was used for the structure search.

A powder pattern is how a laboratory would recognise the phase. The lines' places follow from the cell by Bragg's law, λ = 2d sin θ, and their strengths from the structure factor F = Σ f·exp(−2π² g·U·g)·exp(2πi g·r), summed over the atoms. Here g is the reciprocal vector of length 1/d, r an atom's place, U its tensor of mean square displacements, and f its scattering strength. For X-rays f starts at the atomic number and falls with sin θ/λ, and for neutrons it's a fixed length, which doesn't grow with the atomic number. Both come from standard tables for neutral, natural atoms. The wavelength is set to λ = 1.5406 Å (copper Kα₁) throughout.

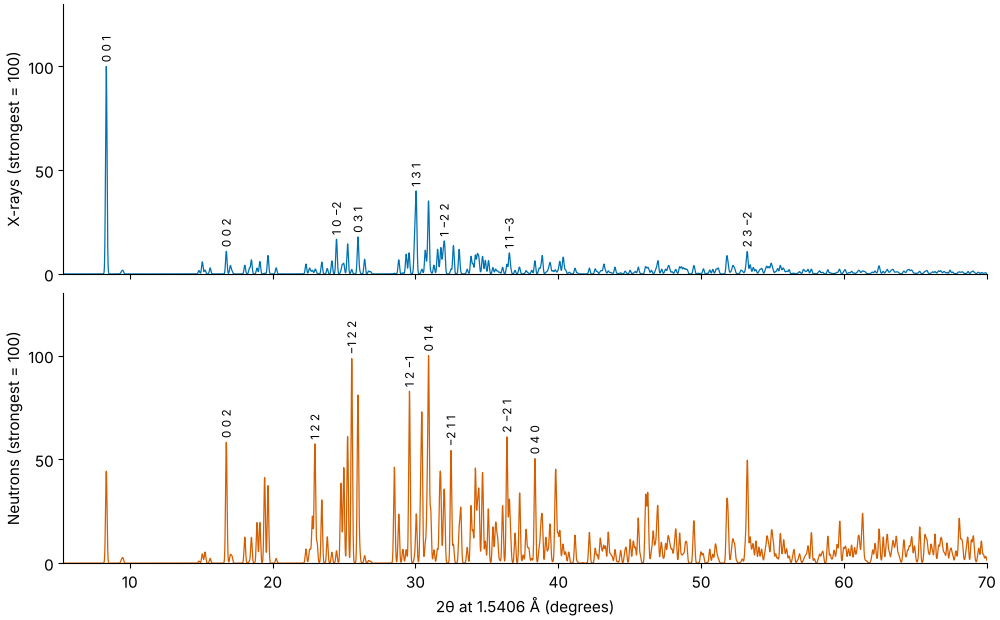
The calculated powder pattern of S5, for X-rays (top) and neutrons (bottom). Lines are given a full width of 0.12°, and some strong peaks are labelled, in the conventional cell of S5, by the reflection that adds the most at their top.

### Polymorph S5

DFT's static cell, in P1, has a = 6.011, b = 10.357 and c = 11.982 Å, with α = 65.1°, β = 77.9° and γ = 88.4°. The thermal strain comes from the learned potential's phonons in twelve strained cells. To first order it is the elastic compliance times Σ E·γ/V, where E is a mode's energy with its zero-point part, γ its Grüneisen tensor and V the volume. At 300 K that gives 1.00%, 0.45% and −0.57% along a, b and c. The cell then has a = 6.072, b = 10.403 and c = 11.915 Å, with α = 64.6°, β = 79.6° and γ = 88.4°, which is 1.1% larger in volume. The fractional coordinates are left as DFT's.

#### Thermal motion

An atom of mass m has U = Σ E·e·e*/(m·ω²), averaged over the mesh's wave vectors and summed over the branches, where E is a mode's energy with its zero-point part and e the atom's part of its eigenvector. These come from the learned potential's harmonic phonons, on a mesh of 10×6×6. A finite mesh misses a little of the longest waves' motion. At 300 K the distinct sites have the following, in Å², with B = 8π²U for the mean.

| Element and Wyckoff letter | x | y | z | Least U | Middle | Greatest | Mean U | B |
| --- | --- | --- | --- | --- | --- | --- | --- | --- |
| N a | 0.5140 | 0.3876 | 0.4941 | 0.0151 | 0.0173 | 0.0460 | 0.0261 | 2.06 |
| N a | 0.6008 | 0.7565 | 0.1217 | 0.0170 | 0.0199 | 0.0351 | 0.0240 | 1.89 |
| N a | 0.1468 | 0.7765 | 0.0248 | 0.0157 | 0.0196 | 0.0295 | 0.0216 | 1.71 |
| N a | 0.0119 | 0.6849 | 0.4799 | 0.0189 | 0.0214 | 0.0367 | 0.0257 | 2.03 |
| N a | 0.2907 | 0.9617 | 0.4287 | 0.0179 | 0.0231 | 0.0360 | 0.0257 | 2.03 |
| N a | 0.3202 | 0.3694 | 0.0391 | 0.0170 | 0.0256 | 0.0363 | 0.0263 | 2.08 |
| N a | 0.8508 | 0.1258 | 0.0733 | 0.0145 | 0.0265 | 0.0568 | 0.0326 | 2.58 |
| N a | 0.8213 | 0.3093 | 0.3036 | 0.0184 | 0.0245 | 0.0320 | 0.0250 | 1.97 |
| O a | 0.8830 | 0.4732 | 0.8515 | 0.0088 | 0.0112 | 0.0192 | 0.0131 | 1.03 |
| O a | 0.5322 | 0.2616 | 0.5761 | 0.0153 | 0.0197 | 0.0517 | 0.0289 | 2.28 |
| O a | 0.5470 | 0.1157 | 0.8637 | 0.0070 | 0.0125 | 0.0270 | 0.0155 | 1.22 |
| O a | 0.5413 | 0.6506 | 0.2241 | 0.0194 | 0.0290 | 0.0524 | 0.0336 | 2.65 |
| O a | 0.3289 | 0.4206 | 0.4614 | 0.0210 | 0.0256 | 0.1136 | 0.0534 | 4.22 |
| O a | 0.2664 | 0.3205 | 0.9656 | 0.0200 | 0.0306 | 0.0777 | 0.0428 | 3.38 |
| O a | 0.6850 | 0.4721 | 0.4480 | 0.0224 | 0.0344 | 0.0887 | 0.0485 | 3.83 |
| O a | 0.6211 | 0.7392 | 0.0198 | 0.0165 | 0.0225 | 0.0694 | 0.0361 | 2.85 |
| O a | 0.5720 | 0.4460 | 0.7197 | 0.0083 | 0.0098 | 0.0302 | 0.0161 | 1.27 |
| O a | 0.0952 | 0.3154 | 0.7264 | 0.0076 | 0.0097 | 0.0267 | 0.0147 | 1.16 |
| O a | 0.1000 | 0.7321 | 0.9477 | 0.0198 | 0.0241 | 0.0598 | 0.0346 | 2.73 |
| O a | 0.1570 | 0.6531 | 0.5482 | 0.0239 | 0.0378 | 0.0604 | 0.0407 | 3.21 |
| O a | 0.0998 | 0.7013 | 0.1382 | 0.0170 | 0.0442 | 0.0762 | 0.0458 | 3.62 |
| O a | 0.0537 | 0.6916 | 0.3740 | 0.0199 | 0.0464 | 0.0616 | 0.0426 | 3.37 |
| O a | 0.9570 | 0.1206 | 0.9720 | 0.0199 | 0.0386 | 0.1022 | 0.0536 | 4.23 |
| O a | 0.8139 | 0.7163 | 0.5250 | 0.0228 | 0.0285 | 0.0434 | 0.0316 | 2.49 |
| O a | 0.0087 | 0.0340 | 0.7489 | 0.0080 | 0.0098 | 0.0296 | 0.0158 | 1.25 |
| O a | 0.4906 | 0.9255 | 0.4343 | 0.0233 | 0.0326 | 0.0588 | 0.0382 | 3.02 |
| O a | 0.3520 | 0.6801 | 0.7279 | 0.0071 | 0.0095 | 0.0293 | 0.0153 | 1.21 |
| O a | 0.4125 | 0.4932 | 0.9934 | 0.0254 | 0.0449 | 0.0877 | 0.0527 | 4.16 |
| O a | 0.1702 | 0.9855 | 0.5195 | 0.0167 | 0.0278 | 0.0505 | 0.0316 | 2.50 |
| O a | 0.6419 | 0.8757 | 0.1156 | 0.0192 | 0.0378 | 0.1054 | 0.0541 | 4.27 |
| O a | 0.2045 | 0.9727 | 0.3411 | 0.0173 | 0.0560 | 0.0721 | 0.0485 | 3.83 |
| O a | 0.2811 | 0.2922 | 0.1530 | 0.0248 | 0.0388 | 0.0816 | 0.0484 | 3.82 |
| O a | 0.4622 | 0.9772 | 0.7156 | 0.0086 | 0.0096 | 0.0180 | 0.0121 | 0.95 |
| O a | 0.8331 | 0.7892 | 0.7605 | 0.0070 | 0.0106 | 0.0546 | 0.0241 | 1.90 |
| O a | 0.9184 | 0.0692 | 0.1712 | 0.0157 | 0.0783 | 0.1537 | 0.0826 | 6.52 |
| O a | 0.9402 | 0.2352 | 0.3812 | 0.0209 | 0.0294 | 0.0503 | 0.0335 | 2.65 |
| O a | 0.6712 | 0.1939 | 0.0666 | 0.0237 | 0.0278 | 0.0496 | 0.0337 | 2.66 |
| O a | 0.9122 | 0.4278 | 0.2175 | 0.0205 | 0.0347 | 0.0420 | 0.0324 | 2.56 |
| O a | 0.2447 | 0.8999 | 0.9812 | 0.0211 | 0.0219 | 0.0565 | 0.0332 | 2.62 |
| O a | 0.6252 | 0.2683 | 0.3126 | 0.0312 | 0.0404 | 0.0427 | 0.0381 | 3.01 |
| Ag a | 0.5633 | 0.7226 | 0.3865 | 0.0188 | 0.0306 | 0.1327 | 0.0607 | 4.79 |
| Ag a | 0.9539 | 0.2578 | 0.5744 | 0.0147 | 0.0531 | 0.0831 | 0.0503 | 3.97 |
| Ag a | 0.3201 | 0.0343 | 0.1066 | 0.0187 | 0.0287 | 0.0535 | 0.0336 | 2.66 |
| Ag a | 0.3004 | 0.4553 | 0.2483 | 0.0235 | 0.0357 | 0.0523 | 0.0372 | 2.93 |
| Ag a | 0.7344 | 0.0179 | 0.5346 | 0.0193 | 0.0323 | 0.0520 | 0.0345 | 2.73 |
| Ag a | 0.8197 | 0.5087 | 0.0272 | 0.0178 | 0.0332 | 0.0430 | 0.0313 | 2.47 |
| In a | 0.6867 | 0.6294 | 0.7371 | 0.0063 | 0.0089 | 0.0248 | 0.0133 | 1.05 |
| In a | 0.7520 | 0.2895 | 0.8358 | 0.0066 | 0.0100 | 0.0206 | 0.0124 | 0.98 |
| In a | 0.2852 | 0.1355 | 0.7673 | 0.0080 | 0.0084 | 0.0222 | 0.0129 | 1.02 |
| In a | 0.6852 | 0.9339 | 0.8366 | 0.0083 | 0.0090 | 0.0180 | 0.0118 | 0.93 |
| In a | 0.1794 | 0.8542 | 0.7258 | 0.0068 | 0.0082 | 0.0224 | 0.0125 | 0.98 |
| In a | 0.2256 | 0.4797 | 0.7598 | 0.0065 | 0.0087 | 0.0279 | 0.0144 | 1.14 |

| T (K) | Mean U of N | Mean U of O | Mean U of Ag | Mean U of In |
| --- | --- | --- | --- | --- |
| 0 | 0.0037 | 0.0055 | 0.0032 | 0.0014 |
| 100 | 0.0097 | 0.0134 | 0.0141 | 0.0046 |
| 200 | 0.0177 | 0.0244 | 0.0276 | 0.0087 |
| 300 | 0.0259 | 0.0358 | 0.0413 | 0.0129 |
| 400 | 0.0341 | 0.0473 | 0.0550 | 0.0171 |
| 600 | 0.0507 | 0.0705 | 0.0824 | 0.0256 |
| 900 | 0.0757 | 0.1054 | 0.1235 | 0.0383 |

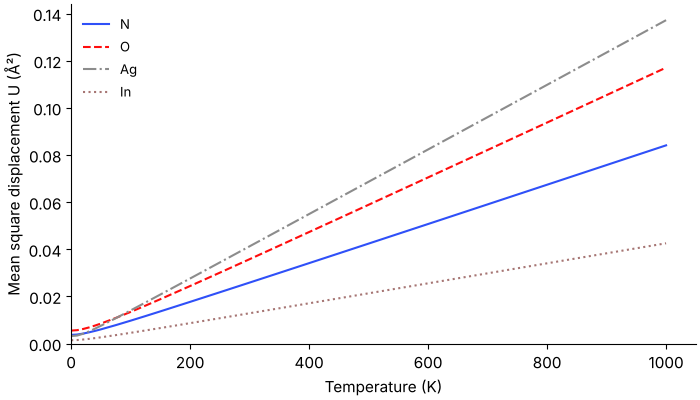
The harmonic mean square displacement along one direction in S5, averaged over directions and over each element's atoms. What remains at 0 K is zero-point motion.

#### The strongest X-ray line, worked through

For 0 0 1, d = 10.5724 Å, so 2θ = 8.36° and sin θ/λ = 0.0473 per Å. Each element's sum is over its atoms in the calculated cell of 52, and holds their phases and thermal factors.

| Element | f (electrons) | Sum, real part | Imaginary part |
| --- | --- | --- | --- |
| N | 6.80 | 0.346 | 3.061 |
| O | 7.82 | 1.190 | 0.330 |
| Ag | 46.23 | −0.838 | 1.762 |
| In | 48.09 | 0.966 | −5.668 |

Adding f times each sum gives |F| = 168.8 electrons. The line's strength is |F|² times the number of equivalent reflections, 2, times the Lorentz and polarisation factor (1 + cos²2θ)/(sin²θ·cos θ) = 373.8. Neutrons have the same form without the factor 1 + cos²2θ.

#### Lines

From 2θ = 3.1° to 70°, 471 distinct reflections reach 1% of the strongest for X-rays or for neutrons. These are the 150 strongest. Reflections that overlap are listed apart.

| h k l | d (Å) | 2θ (°) | Equivalents | X-ray F (electrons) | X-ray strength (strongest = 100) | Neutron F (fm) | Neutron strength (strongest = 100) |
| --- | --- | --- | --- | --- | --- | --- | --- |
| 0 0 1 | 10.5724 | 8.36 | 2 | 168.8 | 100.0 | 20.1 | 44.9 |
| 0 0 2 | 5.2862 | 16.76 | 2 | 100.3 | 8.6 | 41.8 | 48.8 |
| 1 1 1 | 5.2836 | 16.77 | 2 | 51.8 | 2.3 | 19.3 | 10.4 |
| 1 1 0 | 4.9096 | 18.05 | 2 | 75.7 | 4.2 | 23.0 | 12.7 |
| −1 1 1 | 4.7879 | 18.52 | 2 | 98.1 | 6.7 | 23.4 | 12.6 |
| 0 2 0 | 4.6902 | 18.91 | 2 | 64.7 | 2.8 | 30.0 | 19.8 |
| 0 2 2 | 4.6411 | 19.11 | 2 | 95.7 | 6.0 | 30.3 | 19.9 |
| 1 1 2 | 4.5621 | 19.44 | 2 | 23.5 | 0.3 | 44.7 | 41.8 |
| 1 −1 1 | 4.5076 | 19.68 | 2 | 120.1 | 8.9 | 43.1 | 37.9 |
| 1 2 1 | 3.9772 | 22.33 | 2 | 100.2 | 4.8 | 20.8 | 6.9 |
| 0 1 3 | 3.8994 | 22.79 | 2 | 61.2 | 1.7 | 38.4 | 22.6 |
| 1 2 2 | 3.8709 | 22.96 | 2 | 43.3 | 0.8 | 61.1 | 56.4 |
| −1 1 2 | 3.8443 | 23.12 | 2 | 22.0 | 0.2 | 25.5 | 9.7 |
| 1 −2 0 | 3.7916 | 23.44 | 2 | 115.6 | 5.7 | 46.1 | 30.9 |
| 0 2 −1 | 3.7316 | 23.83 | 2 | 79.7 | 2.6 | 30.3 | 12.9 |
| 1 0 −2 | 3.6342 | 24.47 | 2 | 206.9 | 16.7 | 21.3 | 6.1 |
| 1 2 0 | 3.5901 | 24.78 | 2 | 49.4 | 0.9 | 54.2 | 38.3 |
| 1 −1 2 | 3.5611 | 24.98 | 2 | 112.2 | 4.7 | 60.0 | 46.3 |
| 0 0 3 | 3.5241 | 25.25 | 2 | 199.0 | 14.5 | 70.1 | 61.8 |
| −1 2 2 | 3.4849 | 25.54 | 2 | 77.3 | 2.1 | 90.1 | 100.0 |
| 0 3 1 | 3.4277 | 25.97 | 2 | 226.5 | 17.7 | 82.7 | 81.6 |
| 0 3 2 | 3.4132 | 26.09 | 2 | 59.9 | 1.2 | 24.1 | 6.8 |
| 1 2 3 | 3.3681 | 26.44 | 2 | 146.1 | 7.1 | 17.9 | 3.7 |
| 0 3 0 | 3.1268 | 28.52 | 2 | 34.6 | 0.3 | 68.6 | 46.9 |
| 0 3 3 | 3.0941 | 28.83 | 2 | 157.3 | 6.8 | 49.5 | 24.0 |
| 1 1 −2 | 3.0643 | 29.12 | 2 | 45.1 | 0.6 | 26.5 | 6.7 |
| 1 3 2 | 3.0407 | 29.35 | 2 | 189.2 | 9.5 | 26.4 | 6.6 |
| −1 1 3 | 3.0206 | 29.55 | 2 | 165.6 | 7.2 | 21.8 | 4.4 |
| 1 2 −1 | 3.0171 | 29.58 | 2 | 74.7 | 1.5 | 90.1 | 75.6 |
| 2 0 0 | 2.9820 | 29.94 | 2 | 244.9 | 15.3 | 17.8 | 2.9 |
| −1 3 1 | 2.9733 | 30.03 | 2 | 243.2 | 15.0 | 2.6 | 0.1 |
| 1 3 1 | 2.9703 | 30.06 | 2 | 314.1 | 24.9 | 51.4 | 23.9 |
| −1 2 3 | 2.9415 | 30.36 | 2 | 24.4 | 0.1 | 59.2 | 31.1 |
| 2 1 1 | 2.9328 | 30.46 | 2 | 87.4 | 1.9 | 86.1 | 65.3 |
| 0 1 −3 | 2.9111 | 30.69 | 2 | 215.8 | 11.3 | 32.3 | 9.1 |
| 0 2 4 | 2.8993 | 30.82 | 2 | 127.8 | 3.9 | 54.3 | 25.4 |
| 0 1 4 | 2.8905 | 30.91 | 2 | 239.1 | 13.6 | 70.5 | 42.6 |
| −1 3 2 | 2.8898 | 30.92 | 2 | 245.5 | 14.3 | 47.2 | 19.1 |
| 2 −1 0 | 2.8890 | 30.93 | 2 | 170.2 | 6.9 | 65.7 | 37.0 |
| 1 3 3 | 2.8763 | 31.07 | 2 | 65.4 | 1.0 | 54.5 | 25.3 |
| 2 1 2 | 2.8562 | 31.29 | 2 | 135.2 | 4.2 | 27.9 | 6.5 |
| 2 0 2 | 2.8328 | 31.56 | 2 | 204.4 | 9.5 | 10.2 | 0.9 |
| 2 −1 1 | 2.8211 | 31.69 | 2 | 82.9 | 1.6 | 56.8 | 26.4 |
| 1 1 4 | 2.8152 | 31.76 | 2 | 97.5 | 2.1 | 48.3 | 19.0 |
| 1 0 −3 | 2.8132 | 31.78 | 2 | 151.0 | 5.1 | 41.1 | 13.8 |
| 1 2 4 | 2.8010 | 31.93 | 2 | 175.4 | 6.8 | 14.6 | 1.7 |
| 2 1 0 | 2.7969 | 31.97 | 2 | 136.3 | 4.1 | 49.2 | 19.5 |
| 1 −2 2 | 2.7913 | 32.04 | 2 | 242.0 | 12.9 | 55.2 | 24.5 |
| −2 1 1 | 2.7538 | 32.49 | 2 | 104.1 | 2.3 | 84.0 | 55.1 |
| 2 0 −1 | 2.7398 | 32.66 | 2 | 253.8 | 13.6 | 34.2 | 9.0 |
| 1 3 0 | 2.7075 | 33.06 | 2 | 238.9 | 11.8 | 46.2 | 16.1 |
| 0 3 −1 | 2.6983 | 33.17 | 2 | 42.5 | 0.4 | 58.8 | 26.0 |
| 0 3 4 | 2.6634 | 33.62 | 2 | 106.8 | 2.3 | 32.4 | 7.7 |
| 0 0 4 | 2.6431 | 33.89 | 2 | 197.5 | 7.6 | 61.2 | 27.0 |
| −1 3 3 | 2.6327 | 34.03 | 2 | 157.6 | 4.8 | 46.3 | 15.4 |
| 2 2 1 | 2.6201 | 34.19 | 2 | 215.6 | 8.9 | 80.2 | 45.7 |
| 2 1 3 | 2.6100 | 34.33 | 2 | 210.8 | 8.4 | 58.2 | 23.9 |
| 1 0 4 | 2.6026 | 34.43 | 2 | 188.4 | 6.7 | 61.9 | 26.9 |
| 0 4 2 | 2.5995 | 34.47 | 2 | 72.2 | 1.0 | 36.0 | 9.1 |
| 2 −1 2 | 2.5874 | 34.64 | 2 | 79.8 | 1.2 | 30.2 | 6.3 |
| 2 −2 0 | 2.5829 | 34.70 | 2 | 205.9 | 7.9 | 77.1 | 41.1 |
| 1 3 4 | 2.5694 | 34.89 | 2 | 188.4 | 6.5 | 39.7 | 10.8 |
| −2 2 1 | 2.5545 | 35.10 | 2 | 141.5 | 3.6 | 61.7 | 25.8 |
| 0 4 1 | 2.5321 | 35.42 | 2 | 132.0 | 3.1 | 51.5 | 17.6 |
| 2 1 −1 | 2.5213 | 35.58 | 2 | 9.3 | 0.0 | 35.3 | 8.2 |
| 0 4 3 | 2.5166 | 35.65 | 2 | 54.9 | 0.5 | 43.5 | 12.4 |
| 2 2 3 | 2.5095 | 35.75 | 2 | 88.6 | 1.4 | 41.7 | 11.4 |
| −2 1 2 | 2.4859 | 36.10 | 2 | 137.0 | 3.2 | 66.2 | 28.1 |
| 2 −2 1 | 2.4661 | 36.40 | 2 | 166.7 | 4.6 | 98.6 | 61.6 |
| 1 1 −3 | 2.4556 | 36.56 | 2 | 210.9 | 7.3 | 62.1 | 24.2 |
| −1 2 4 | 2.4493 | 36.66 | 2 | 120.6 | 2.4 | 41.2 | 10.6 |
| −1 1 4 | 2.4295 | 36.97 | 2 | 103.3 | 1.7 | 48.8 | 14.7 |
| 1 4 2 | 2.4090 | 37.30 | 2 | 119.9 | 2.3 | 74.9 | 34.0 |
| 1 4 3 | 2.3815 | 37.74 | 2 | 100.8 | 1.6 | 52.3 | 16.2 |
| 0 4 0 | 2.3451 | 38.35 | 2 | 130.9 | 2.5 | 62.4 | 22.4 |
| −1 4 1 | 2.3443 | 38.37 | 2 | 142.6 | 3.0 | 57.5 | 19.0 |
| 0 2 5 | 2.3436 | 38.38 | 2 | 75.6 | 0.8 | 43.2 | 10.7 |
| 0 4 4 | 2.3206 | 38.77 | 2 | 130.3 | 2.5 | 48.5 | 13.3 |
| −1 3 4 | 2.3144 | 38.88 | 2 | 236.7 | 8.1 | 52.7 | 15.6 |
| 2 1 4 | 2.3008 | 39.12 | 2 | 48.8 | 0.3 | 44.6 | 11.0 |
| 0 1 5 | 2.2851 | 39.40 | 2 | 112.3 | 1.8 | 40.7 | 9.1 |
| 1 −1 4 | 2.2833 | 39.43 | 2 | 129.7 | 2.4 | 40.0 | 8.7 |
| 1 0 −4 | 2.2652 | 39.76 | 2 | 102.0 | 1.4 | 41.1 | 9.1 |
| 0 3 5 | 2.2624 | 39.81 | 2 | 66.9 | 0.6 | 71.3 | 27.3 |
| −1 4 3 | 2.2605 | 39.85 | 2 | 56.5 | 0.4 | 55.1 | 16.3 |
| 2 −2 2 | 2.2538 | 39.97 | 2 | 89.6 | 1.1 | 47.4 | 12.0 |
| 1 4 4 | 2.2461 | 40.11 | 2 | 197.2 | 5.2 | 52.7 | 14.7 |
| 2 0 4 | 2.1908 | 41.17 | 2 | 147.0 | 2.7 | 51.9 | 13.7 |
| 2 3 4 | 2.1407 | 42.18 | 2 | 144.3 | 2.5 | 50.0 | 12.1 |
| 1 0 5 | 2.1212 | 42.59 | 2 | 144.1 | 2.4 | 39.0 | 7.3 |
| 0 4 −1 | 2.1054 | 42.92 | 2 | 55.1 | 0.4 | 43.3 | 8.8 |
| 1 2 −3 | 2.0940 | 43.17 | 2 | 134.4 | 2.1 | 40.9 | 7.8 |
| −1 4 4 | 2.0878 | 43.30 | 2 | 106.7 | 1.3 | 41.7 | 8.1 |
| 0 4 5 | 2.0788 | 43.50 | 2 | 114.1 | 1.5 | 57.3 | 15.1 |
| 3 0 1 | 2.0234 | 44.75 | 2 | 48.8 | 0.3 | 38.6 | 6.5 |
| 2 −2 3 | 2.0113 | 45.04 | 2 | 93.3 | 0.9 | 42.4 | 7.8 |
| 0 5 1 | 2.0018 | 45.26 | 2 | 53.1 | 0.3 | 45.5 | 8.9 |
| 2 4 3 | 1.9961 | 45.40 | 2 | 100.5 | 1.0 | 39.6 | 6.7 |
| 2 4 2 | 1.9886 | 45.58 | 2 | 42.9 | 0.2 | 42.7 | 7.7 |
| 3 0 0 | 1.9880 | 45.60 | 2 | 97.0 | 1.0 | 46.6 | 9.2 |
| 1 −2 4 | 1.9660 | 46.13 | 2 | 109.8 | 1.2 | 67.6 | 19.0 |
| 1 2 6 | 1.9621 | 46.23 | 2 | 88.7 | 0.8 | 47.2 | 9.2 |
| 2 2 −2 | 1.9605 | 46.27 | 2 | 137.2 | 1.8 | 77.4 | 24.7 |
| −2 4 1 | 1.9456 | 46.65 | 2 | 35.1 | 0.1 | 60.6 | 15.0 |
| 1 −3 3 | 1.9407 | 46.77 | 2 | 78.1 | 0.6 | 40.7 | 6.7 |
| 2 4 4 | 1.9354 | 46.91 | 2 | 81.2 | 0.6 | 49.5 | 9.9 |
| 1 4 −1 | 1.9329 | 46.97 | 2 | 51.1 | 0.2 | 39.7 | 6.4 |
| 1 5 4 | 1.9328 | 46.97 | 2 | 181.6 | 3.1 | 59.0 | 14.0 |
| 2 0 5 | 1.8999 | 47.84 | 2 | 94.4 | 0.8 | 40.3 | 6.3 |
| 1 0 −5 | 1.8854 | 48.23 | 2 | 71.4 | 0.5 | 47.1 | 8.5 |
| 0 5 0 | 1.8761 | 48.48 | 2 | 160.1 | 2.3 | 49.6 | 9.4 |
| −2 3 4 | 1.8613 | 48.89 | 2 | 162.7 | 2.3 | 47.6 | 8.5 |
| −2 4 3 | 1.8578 | 48.99 | 2 | 91.6 | 0.7 | 46.9 | 8.3 |
| 3 −2 1 | 1.8409 | 49.47 | 2 | 137.0 | 1.6 | 49.6 | 9.1 |
| 1 4 6 | 1.8390 | 49.53 | 2 | 89.5 | 0.7 | 42.5 | 6.7 |
| 3 1 4 | 1.8023 | 50.60 | 2 | 154.6 | 1.9 | 43.7 | 6.8 |
| 2 3 6 | 1.7642 | 51.78 | 2 | 197.3 | 2.9 | 59.6 | 12.2 |
| 3 −2 2 | 1.7633 | 51.81 | 2 | 190.7 | 2.7 | 50.1 | 8.6 |
| 3 3 3 | 1.7612 | 51.87 | 2 | 131.5 | 1.3 | 55.7 | 10.6 |
| −3 2 2 | 1.7599 | 51.91 | 2 | 137.4 | 1.4 | 44.4 | 6.7 |
| 2 1 6 | 1.7493 | 52.25 | 2 | 186.5 | 2.6 | 44.8 | 6.8 |
| 2 −1 5 | 1.7463 | 52.35 | 2 | 177.5 | 2.3 | 49.3 | 8.2 |
| 0 5 −1 | 1.7236 | 53.09 | 2 | 118.9 | 1.0 | 46.9 | 7.2 |
| −1 5 5 | 1.7206 | 53.19 | 2 | 188.0 | 2.5 | 58.8 | 11.3 |
| 2 3 −2 | 1.7190 | 53.25 | 2 | 229.6 | 3.7 | 57.7 | 10.9 |
| 2 5 4 | 1.7190 | 53.25 | 2 | 152.0 | 1.6 | 44.1 | 6.3 |
| 3 3 1 | 1.7188 | 53.25 | 2 | 176.2 | 2.2 | 81.9 | 21.9 |
| 0 6 2 | 1.7138 | 53.42 | 2 | 228.1 | 3.7 | 59.7 | 11.6 |
| −2 2 5 | 1.7011 | 53.85 | 2 | 122.9 | 1.0 | 51.4 | 8.5 |
| 1 5 6 | 1.6958 | 54.03 | 2 | 101.3 | 0.7 | 48.8 | 7.6 |
| 3 −3 1 | 1.6793 | 54.61 | 2 | 169.6 | 1.9 | 46.5 | 6.8 |
| 3 2 5 | 1.6701 | 54.93 | 2 | 153.2 | 1.6 | 55.4 | 9.5 |
| 1 6 2 | 1.6467 | 55.78 | 2 | 171.9 | 1.9 | 52.5 | 8.3 |
| −3 3 3 | 1.5960 | 57.72 | 2 | 132.6 | 1.0 | 55.4 | 8.8 |
| 0 5 −2 | 1.5676 | 58.86 | 2 | 175.7 | 1.7 | 65.5 | 12.0 |
| 3 4 1 | 1.5516 | 59.53 | 2 | 87.4 | 0.4 | 52.8 | 7.6 |
| −1 6 5 | 1.5481 | 59.68 | 2 | 107.1 | 0.6 | 58.8 | 9.4 |
| −3 2 4 | 1.5235 | 60.74 | 2 | 67.8 | 0.2 | 49.2 | 6.4 |
| 4 0 1 | 1.5159 | 61.08 | 2 | 162.2 | 1.4 | 61.2 | 9.9 |
| −1 4 7 | 1.5111 | 61.29 | 2 | 91.4 | 0.4 | 70.8 | 13.2 |
| 4 −1 0 | 1.4855 | 62.47 | 2 | 116.4 | 0.7 | 57.5 | 8.4 |
| 1 5 −2 | 1.4794 | 62.76 | 2 | 90.8 | 0.4 | 56.6 | 8.1 |
| 4 2 3 | 1.4606 | 63.66 | 2 | 57.9 | 0.2 | 52.3 | 6.8 |
| −3 4 4 | 1.4351 | 64.93 | 2 | 53.5 | 0.1 | 52.7 | 6.7 |
| 2 6 1 | 1.4277 | 65.30 | 2 | 122.5 | 0.7 | 74.3 | 13.2 |
| 1 7 2 | 1.4126 | 66.09 | 2 | 92.5 | 0.4 | 60.5 | 8.6 |
| 0 7 1 | 1.4074 | 66.37 | 2 | 66.5 | 0.2 | 54.8 | 7.0 |
| 1 6 −1 | 1.3916 | 67.22 | 2 | 132.2 | 0.7 | 65.0 | 9.7 |
| 4 −3 0 | 1.3762 | 68.08 | 2 | 134.3 | 0.7 | 90.3 | 18.4 |
| 3 −5 1 | 1.3586 | 69.08 | 2 | 94.6 | 0.4 | 56.7 | 7.1 |

### Limits

As a test, six supercells were drawn from the harmonic phonons' own distribution of displacements, with zero-point motion. This is the rms force that the harmonic constants miss in them, as a share of the whole, at the first of 100, 300 and 600 K where it passes 40%. The test's supercell is smaller than the phonons', and has harmonic constants of its own. A large share need not shift an element's mean frequency much.

| T (K) | All atoms of S5 | N | O | Ag | In |
| --- | --- | --- | --- | --- | --- |
| 100 | 28% | 22% | 32% | 44% | 22% |
| 300 | 47% | 30% | 56% | 68% | 31% |

Texture, absorption, anomalous scattering and diffuse scattering are left out. The peaks' angles have no error bar, since the learned potential's relaxed structure is too far from DFT's for their lines to be compared. Neutrons are strongly absorbed by natural In, and that absorption is left out. For these phonons DFT's structure of S5 was relaxed afresh in the learned potential, which changed it by 1.0% in volume and up to 0.39 Å in an atom's place. Only the thermal motion and expansion come from the result, which can differ from the search's structure too. With the force constants interpolated between the supercell's own wave vectors, S5 has imaginary modes down to 0.73i THz, which are left out of any sum that meets them. At q = (1/2, 1/2, 1/2) in the conventional cell's reciprocal axes, interpolation gives 0.73i THz, and a supercell that holds that wave vector gives 0.69i THz. So the structure may distort when cold, and values that hang on the lowest modes are unsure. In S5 47% of the rms force at 300 K isn't harmonic, so its values at that temperature and above are rough. For Ag in S5 44% of the rms force isn't harmonic at 100 K, so that element's motion is rough from there. No separate long-range electric term is added to the phonons, so the splitting of longitudinal from transverse optical modes is missing at Γ and rough near it.

The expansion behind the warm cell proved to hang on the size of the strains used to find it, so that cell and its lines' angles are rough.

## Local structure and the atoms' vibrations of polymorph S5

The phonons here are calculated in the learned interatomic potential that was used for the structure search.

Total scattering and X-ray absorption fine structure see distances between atoms, blurred by vibration. Neighbours tend to move together, so the blur is less than their separate motions would give. For two atoms joined by the unit vector d, the mean square relative displacement is σ² = d·U₁·d + d·U₂·d − 2⟨(d·u₁)(d·u₂)⟩, where U is an atom's own mean square displacement and the last term is summed over all the phonons with their phases.

### Polymorph S5

The phonons are the learned potential's, from a supercell of 3172 atoms and a mesh of 10×6×6 wave vectors. Distances are those of its static structure, with no thermal expansion.

#### Near contacts

Each row is a set of contacts that symmetry makes equal, in the first shell of its two elements. Two elements are listed if their shortest distance is within 1.25 times the larger of their nearest-neighbour distances. A shell ends at the widest gap in their distances that begins within 1.35 times the shortest. σ² is in Å². The last column is the share of the two atoms' separate motion at 300 K that their moving together removes.

| Pair | Length (Å) | In the primitive cell | σ² at 20 K | σ² at 100 K | σ² at 200 K | σ² at 300 K | σ² at 450 K | σ² at 600 K | Correlation |
| --- | --- | --- | --- | --- | --- | --- | --- | --- | --- |
| N–O | 1.212 | 1 | 0.0015 | 0.0015 | 0.0016 | 0.0016 | 0.0016 | 0.0017 | 96% |
| N–O | 1.212 | 1 | 0.0015 | 0.0015 | 0.0016 | 0.0016 | 0.0016 | 0.0017 | 97% |
| N–O | 1.222 | 1 | 0.0016 | 0.0016 | 0.0016 | 0.0016 | 0.0017 | 0.0017 | 95% |
| N–O | 1.223 | 1 | 0.0016 | 0.0016 | 0.0016 | 0.0016 | 0.0017 | 0.0018 | 96% |
| N–O | 1.226 | 1 | 0.0016 | 0.0016 | 0.0016 | 0.0016 | 0.0017 | 0.0018 | 96% |
| N–O | 1.228 | 1 | 0.0016 | 0.0016 | 0.0016 | 0.0016 | 0.0017 | 0.0018 | 97% |
| N–O | 1.231 | 1 | 0.0016 | 0.0016 | 0.0016 | 0.0017 | 0.0017 | 0.0018 | 97% |
| N–O | 1.235 | 1 | 0.0016 | 0.0017 | 0.0017 | 0.0017 | 0.0018 | 0.0019 | 98% |
| N–O | 1.240 | 1 | 0.0017 | 0.0017 | 0.0017 | 0.0017 | 0.0018 | 0.0019 | 96% |
| N–O | 1.243 | 1 | 0.0017 | 0.0017 | 0.0017 | 0.0018 | 0.0019 | 0.0020 | 98% |
| N–O | 1.247 | 1 | 0.0017 | 0.0017 | 0.0017 | 0.0018 | 0.0018 | 0.0020 | 98% |
| N–O | 1.252 | 1 | 0.0017 | 0.0018 | 0.0018 | 0.0018 | 0.0019 | 0.0021 | 97% |
| N–O | 1.256 | 1 | 0.0018 | 0.0018 | 0.0018 | 0.0018 | 0.0019 | 0.0021 | 96% |
| N–O | 1.262 | 1 | 0.0018 | 0.0018 | 0.0018 | 0.0019 | 0.0020 | 0.0022 | 98% |
| N–O | 1.263 | 1 | 0.0018 | 0.0018 | 0.0018 | 0.0019 | 0.0020 | 0.0021 | 96% |
| N–O | 1.264 | 1 | 0.0018 | 0.0018 | 0.0019 | 0.0019 | 0.0020 | 0.0022 | 96% |
| N–O | 1.264 | 1 | 0.0018 | 0.0018 | 0.0018 | 0.0019 | 0.0020 | 0.0022 | 96% |
| N–O | 1.265 | 1 | 0.0018 | 0.0018 | 0.0018 | 0.0019 | 0.0020 | 0.0021 | 96% |
| N–O | 1.273 | 1 | 0.0019 | 0.0019 | 0.0019 | 0.0020 | 0.0021 | 0.0023 | 93% |
| N–O | 1.279 | 1 | 0.0019 | 0.0019 | 0.0019 | 0.0020 | 0.0021 | 0.0023 | 96% |
| N–O | 1.279 | 1 | 0.0019 | 0.0019 | 0.0020 | 0.0021 | 0.0023 | 0.0026 | 96% |
| N–O | 1.281 | 1 | 0.0019 | 0.0019 | 0.0019 | 0.0020 | 0.0021 | 0.0023 | 96% |
| N–O | 1.285 | 1 | 0.0019 | 0.0019 | 0.0019 | 0.0020 | 0.0021 | 0.0023 | 97% |
| N–O | 1.293 | 1 | 0.0020 | 0.0020 | 0.0020 | 0.0021 | 0.0023 | 0.0025 | 97% |
| Ag–O | 2.238 | 1 | 0.0034 | 0.0041 | 0.0056 | 0.0074 | 0.0103 | 0.0134 | 76% |
| Ag–O | 2.307 | 1 | 0.0042 | 0.0053 | 0.0079 | 0.0109 | 0.0157 | 0.0205 | 77% |
| Ag–O | 2.321 | 1 | 0.0041 | 0.0053 | 0.0077 | 0.0105 | 0.0150 | 0.0197 | 70% |
| Ag–O | 2.397 | 1 | 0.0047 | 0.0063 | 0.0098 | 0.0137 | 0.0199 | 0.0261 | 73% |
| Ag–O | 2.401 | 1 | 0.0051 | 0.0069 | 0.0110 | 0.0155 | 0.0225 | 0.0297 | 74% |
| Ag–O | 2.408 | 1 | 0.0055 | 0.0082 | 0.0134 | 0.0190 | 0.0278 | 0.0368 | 60% |
| Ag–O | 2.417 | 1 | 0.0050 | 0.0069 | 0.0110 | 0.0155 | 0.0226 | 0.0298 | 80% |
| Ag–O | 2.422 | 1 | 0.0051 | 0.0074 | 0.0120 | 0.0170 | 0.0249 | 0.0328 | 68% |
| Ag–O | 2.446 | 1 | 0.0056 | 0.0110 | 0.0190 | 0.0275 | 0.0405 | 0.0536 | 35% |
| Ag–O | 2.469 | 1 | 0.0053 | 0.0078 | 0.0127 | 0.0181 | 0.0265 | 0.0349 | 70% |
| Ag–O | 2.474 | 1 | 0.0074 | 0.0168 | 0.0305 | 0.0446 | 0.0662 | 0.0878 | 39% |
| Ag–O | 2.498 | 1 | 0.0063 | 0.0097 | 0.0163 | 0.0234 | 0.0344 | 0.0456 | 65% |
| Ag–O | 2.503 | 1 | 0.0060 | 0.0094 | 0.0158 | 0.0228 | 0.0334 | 0.0442 | 60% |
| Ag–O | 2.507 | 1 | 0.0078 | 0.0160 | 0.0290 | 0.0426 | 0.0631 | 0.0838 | 57% |
| Ag–O | 2.510 | 1 | 0.0057 | 0.0094 | 0.0160 | 0.0231 | 0.0339 | 0.0449 | 60% |
| Ag–O | 2.518 | 1 | 0.0062 | 0.0121 | 0.0216 | 0.0316 | 0.0467 | 0.0619 | 58% |
| Ag–O | 2.532 | 1 | 0.0077 | 0.0135 | 0.0236 | 0.0343 | 0.0507 | 0.0673 | 52% |
| Ag–O | 2.540 | 1 | 0.0067 | 0.0114 | 0.0197 | 0.0285 | 0.0420 | 0.0557 | 65% |
| Ag–O | 2.548 | 1 | 0.0079 | 0.0155 | 0.0279 | 0.0409 | 0.0606 | 0.0805 | 46% |
| Ag–O | 2.567 | 1 | 0.0087 | 0.0195 | 0.0359 | 0.0529 | 0.0786 | 0.1044 | 21% |
| Ag–O | 2.569 | 1 | 0.0082 | 0.0150 | 0.0266 | 0.0389 | 0.0575 | 0.0764 | 49% |
| Ag–O | 2.580 | 1 | 0.0064 | 0.0121 | 0.0214 | 0.0312 | 0.0461 | 0.0611 | 50% |
| Ag–O | 2.594 | 1 | 0.0093 | 0.0184 | 0.0334 | 0.0490 | 0.0728 | 0.0966 | 42% |
| Ag–O | 2.602 | 1 | 0.0064 | 0.0110 | 0.0191 | 0.0276 | 0.0407 | 0.0540 | 44% |
| Ag–O | 2.613 | 1 | 0.0080 | 0.0161 | 0.0293 | 0.0429 | 0.0637 | 0.0846 | 69% |
| Ag–O | 2.618 | 1 | 0.0078 | 0.0157 | 0.0285 | 0.0418 | 0.0621 | 0.0824 | 40% |
| Ag–O | 2.667 | 1 | 0.0097 | 0.0221 | 0.0412 | 0.0608 | 0.0905 | 0.1204 | 34% |
| Ag–O | 2.683 | 1 | 0.0130 | 0.0350 | 0.0668 | 0.0992 | 0.1481 | 0.1971 | 43% |
| Ag–O | 2.685 | 1 | 0.0116 | 0.0280 | 0.0528 | 0.0781 | 0.1164 | 0.1549 | 29% |
| Ag–O | 2.702 | 1 | 0.0071 | 0.0133 | 0.0235 | 0.0342 | 0.0506 | 0.0671 | 43% |
| Ag–O | 2.702 | 1 | 0.0097 | 0.0181 | 0.0327 | 0.0479 | 0.0712 | 0.0945 | 49% |
| Ag–O | 2.708 | 1 | 0.0102 | 0.0253 | 0.0475 | 0.0703 | 0.1047 | 0.1392 | 42% |
| In–O | 2.041 | 1 | 0.0021 | 0.0021 | 0.0024 | 0.0028 | 0.0035 | 0.0043 | 80% |
| In–O | 2.044 | 1 | 0.0020 | 0.0021 | 0.0023 | 0.0027 | 0.0034 | 0.0042 | 80% |
| In–O | 2.063 | 1 | 0.0023 | 0.0023 | 0.0027 | 0.0031 | 0.0041 | 0.0051 | 87% |
| In–O | 2.066 | 1 | 0.0022 | 0.0023 | 0.0026 | 0.0031 | 0.0039 | 0.0049 | 78% |
| In–O | 2.072 | 1 | 0.0023 | 0.0024 | 0.0027 | 0.0031 | 0.0040 | 0.0050 | 85% |
| In–O | 2.077 | 1 | 0.0023 | 0.0024 | 0.0026 | 0.0031 | 0.0039 | 0.0049 | 79% |
| In–O | 2.078 | 1 | 0.0023 | 0.0024 | 0.0027 | 0.0031 | 0.0040 | 0.0050 | 81% |
| In–O | 2.082 | 1 | 0.0024 | 0.0025 | 0.0028 | 0.0033 | 0.0042 | 0.0053 | 84% |
| In–O | 2.082 | 1 | 0.0025 | 0.0026 | 0.0029 | 0.0035 | 0.0045 | 0.0057 | 82% |
| In–O | 2.082 | 1 | 0.0024 | 0.0025 | 0.0028 | 0.0033 | 0.0042 | 0.0053 | 81% |
| In–O | 2.082 | 1 | 0.0023 | 0.0025 | 0.0029 | 0.0035 | 0.0046 | 0.0057 | 79% |
| In–O | 2.086 | 1 | 0.0024 | 0.0025 | 0.0029 | 0.0034 | 0.0045 | 0.0056 | 88% |
| In–O | 2.095 | 1 | 0.0024 | 0.0025 | 0.0029 | 0.0034 | 0.0044 | 0.0055 | 79% |
| In–O | 2.099 | 1 | 0.0026 | 0.0027 | 0.0031 | 0.0037 | 0.0048 | 0.0060 | 83% |
| In–O | 2.103 | 1 | 0.0025 | 0.0026 | 0.0029 | 0.0035 | 0.0046 | 0.0057 | 81% |
| In–O | 2.111 | 1 | 0.0026 | 0.0027 | 0.0031 | 0.0037 | 0.0048 | 0.0060 | 76% |
| In–O | 2.120 | 1 | 0.0026 | 0.0028 | 0.0033 | 0.0040 | 0.0053 | 0.0067 | 79% |
| In–O | 2.123 | 1 | 0.0026 | 0.0028 | 0.0033 | 0.0040 | 0.0053 | 0.0067 | 80% |
| In–O | 2.132 | 1 | 0.0028 | 0.0030 | 0.0034 | 0.0042 | 0.0055 | 0.0070 | 71% |
| In–O | 2.138 | 1 | 0.0028 | 0.0030 | 0.0035 | 0.0043 | 0.0057 | 0.0073 | 84% |
| In–O | 2.151 | 1 | 0.0028 | 0.0031 | 0.0038 | 0.0047 | 0.0064 | 0.0082 | 78% |
| In–O | 2.163 | 1 | 0.0029 | 0.0031 | 0.0038 | 0.0047 | 0.0063 | 0.0080 | 73% |
| In–O | 2.166 | 1 | 0.0029 | 0.0031 | 0.0037 | 0.0047 | 0.0063 | 0.0080 | 70% |
| In–O | 2.183 | 1 | 0.0031 | 0.0033 | 0.0040 | 0.0050 | 0.0067 | 0.0086 | 68% |
| In–O | 2.233 | 1 | 0.0032 | 0.0035 | 0.0046 | 0.0061 | 0.0084 | 0.0109 | 80% |
| In–O | 2.237 | 1 | 0.0033 | 0.0036 | 0.0047 | 0.0062 | 0.0086 | 0.0111 | 87% |
| In–O | 2.265 | 1 | 0.0035 | 0.0040 | 0.0054 | 0.0072 | 0.0101 | 0.0131 | 81% |
| In–O | 2.282 | 1 | 0.0036 | 0.0042 | 0.0059 | 0.0080 | 0.0113 | 0.0148 | 79% |
| In–O | 2.299 | 1 | 0.0039 | 0.0047 | 0.0068 | 0.0092 | 0.0132 | 0.0172 | 81% |
| In–O | 2.312 | 1 | 0.0052 | 0.0075 | 0.0122 | 0.0173 | 0.0253 | 0.0333 | 64% |
| In–O | 2.369 | 1 | 0.0041 | 0.0052 | 0.0080 | 0.0111 | 0.0159 | 0.0209 | 74% |
| In–O | 2.407 | 1 | 0.0072 | 0.0129 | 0.0227 | 0.0330 | 0.0488 | 0.0647 | 45% |
| In–O | 2.539 | 1 | 0.0061 | 0.0118 | 0.0209 | 0.0305 | 0.0451 | 0.0598 | 31% |
| In–O | 2.618 | 1 | 0.0072 | 0.0146 | 0.0266 | 0.0390 | 0.0579 | 0.0769 | 26% |

Where a shell is narrow, a measurement sees its thermal σ² and the static variance of its lengths added together. By kind, and split at any gap of over 0.2 Å, these are:

| Pair | Contacts in the primitive cell | Mean length (Å) | Static variance (Å²) | Thermal σ² at 20 K (Å²) | At 300 K | Range of lengths (Å) | Range of σ² at 300 K |
| --- | --- | --- | --- | --- | --- | --- | --- |
| N–O | 24 | 1.251 | 0.0006 | 0.0017 | 0.0018 | 1.212 to 1.293 | 0.0016 to 0.0021 |
| Ag–O | 32 | 2.523 | 0.0142 | 0.0071 | 0.0351 | 2.238 to 2.708 | 0.0074 to 0.0992 |
| In–O | 34 | 2.176 | 0.0189 | 0.0032 | 0.0075 | 2.041 to 2.618 | 0.0027 to 0.0390 |

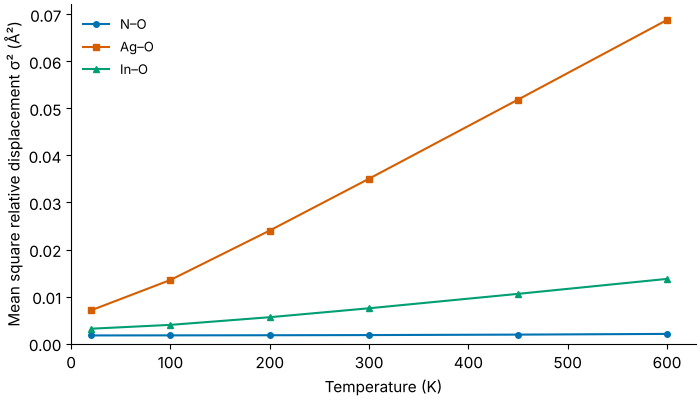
The mean σ² of each kind of near contact in S5. A stiff bond has a small value that rises slowly.

#### Pair distribution

Every pair within 13.5 Å adds a Gaussian of variance σ² at its distance. With ρᵢⱼ(r) the pairs of two elements per Å and per atom, each counted from both of its atoms, ρ the atoms per Å³ and w an element's weight, G(r) = Σ wᵢ·wⱼ·ρᵢⱼ(r)/(⟨w⟩²·r) − 4πr·ρ. Here ρ = 1/12.827. For X-rays w is taken as the atomic number, and for neutrons it is the natural element's scattering length in pymatgen's table. At 300 K, in 1/Å²:

| r (Å) | X-rays | neutrons |
| --- | --- | --- |
| 1.20 | −0.46 | 4.19 |
| 1.30 | −0.61 | 3.67 |
| 1.40 | −1.36 | −1.29 |
| 1.50 | −1.47 | −1.47 |
| 1.60 | −1.57 | −1.57 |
| 1.70 | −1.66 | −1.66 |
| 1.80 | −1.76 | −1.76 |
| 1.90 | −1.82 | −1.84 |
| 2.00 | −0.60 | −1.31 |
| 2.10 | 1.91 | 0.95 |
| 2.20 | 0.59 | 1.33 |
| 2.30 | −0.51 | −1.11 |
| 2.40 | −0.71 | −1.21 |
| 2.50 | −0.90 | −1.16 |
| 2.60 | −1.11 | −0.96 |
| 2.70 | −1.20 | −0.46 |
| 2.80 | −1.22 | −0.05 |
| 2.90 | −1.16 | 0.27 |
| 3.00 | −0.69 | 0.73 |
| 3.10 | 1.19 | 1.01 |
| 3.20 | 2.69 | 0.93 |
| 3.30 | 1.40 | 0.58 |
| 3.40 | −0.08 | 0.26 |
| 3.50 | 0.24 | 0.16 |
| 3.60 | 1.46 | 0.13 |
| 3.70 | 3.19 | 0.21 |
| 3.80 | 3.05 | 0.28 |
| 3.90 | 1.43 | 0.26 |
| 4.00 | 0.87 | 0.23 |
| 4.10 | 0.54 | 0.25 |
| 4.20 | 0.20 | 0.20 |
| 4.30 | −0.24 | −0.01 |
| 4.40 | −0.66 | −0.13 |
| 4.50 | −1.01 | −0.18 |
| 4.60 | −1.38 | −0.28 |
| 4.70 | −1.56 | −0.34 |
| 4.80 | −1.39 | −0.25 |
| 4.90 | −1.13 | −0.12 |
| 5.00 | −1.08 | −0.15 |
| 5.10 | −1.02 | −0.25 |
| 5.20 | −0.88 | −0.29 |
| 5.30 | −0.74 | −0.27 |
| 5.40 | −0.49 | −0.17 |
| 5.50 | −0.03 | 0.03 |
| 5.60 | 0.48 | 0.23 |
| 5.70 | 0.81 | 0.36 |
| 5.80 | 1.03 | 0.43 |
| 5.90 | 1.48 | 0.50 |
| 6.00 | 1.98 | 0.60 |
| 6.10 | 1.35 | 0.55 |
| 6.20 | 0.21 | 0.30 |
| 6.30 | −0.27 | 0.05 |
| 6.40 | −0.30 | −0.11 |
| 6.50 | −0.32 | −0.22 |
| 6.60 | −0.20 | −0.24 |
| 6.70 | 0.14 | −0.18 |
| 6.80 | 0.19 | −0.12 |
| 6.90 | −0.29 | −0.15 |
| 7.00 | −0.60 | −0.22 |
| 7.10 | −0.38 | −0.23 |
| 7.20 | 0.22 | −0.21 |
| 7.30 | 0.74 | −0.18 |
| 7.40 | 0.77 | −0.13 |
| 7.50 | 0.42 | −0.07 |
| 7.60 | −0.25 | −0.04 |
| 7.70 | −0.78 | 0.00 |
| 7.80 | −0.98 | 0.07 |
| 7.90 | −1.03 | 0.13 |
| 8.00 | −0.99 | 0.14 |

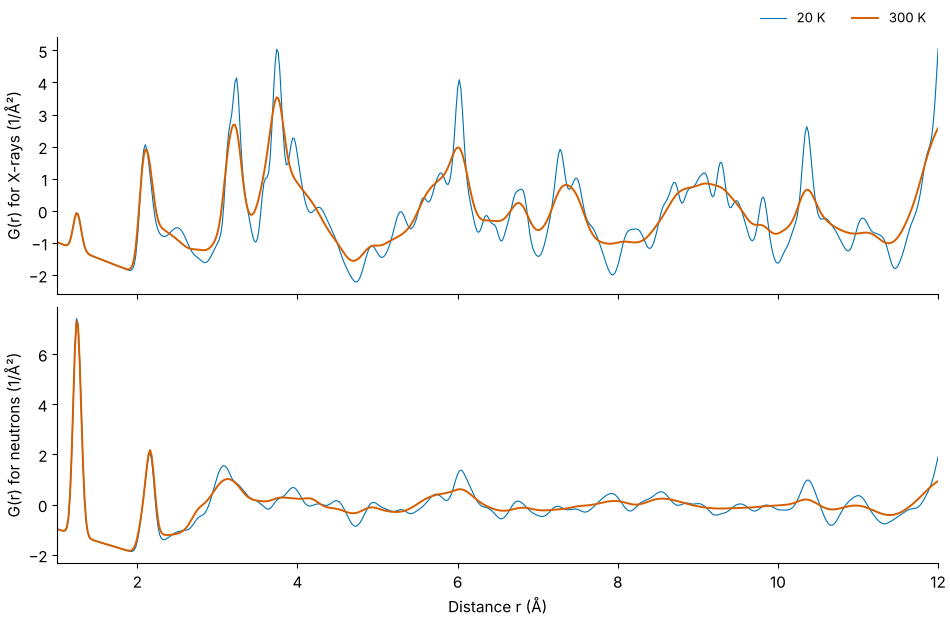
The reduced pair distribution function of S5 at 20 and 300 K, weighted for X-rays and for neutrons. The peaks' widths come from harmonic vibration alone, with no instrument's blur.

#### Kinetic energies and isotopes

An atom's kinetic energy K is half of its share of every mode's energy, and its mean force constant is its mass times its mean square angular frequency. K exceeds the classical 3kT/2 by an amount that, when hot, goes as the force constant over the mass, so among one element's sites the stiffest draws the heavy isotopes most. Modes too soft to count elsewhere are given their classical energy here. For a nominal isotope one unit heavier than the element's mean mass m, whether or not it has one, ln β = (K/kT − 3/2)/(m + 1), to first order in the mass. For the first site below at 300 K that is (94.765/25.852 − 1.5)/(14.01 + 1) = 144.31×10⁻³. Between two phases at equilibrium the difference of their 1000 ln β is the vibrational part of the fractionation, per thousand. In the heaviest elements the nucleus's size matters more.

| Element | Atoms | Nearest neighbour (Å) | K at 20 K (meV) | K at 300 K | K at 600 K | Force constant (N/m) | 1000 ln β at 300 K | At 600 K |
| --- | --- | --- | --- | --- | --- | --- | --- | --- |
| N | 1 | 1.235 | 87.468 | 94.765 | 114.243 | 940 | 144.31 | 47.28 |
| N | 1 | 1.226 | 87.861 | 95.094 | 114.565 | 952 | 145.16 | 47.70 |
| N | 1 | 1.222 | 87.648 | 94.946 | 114.410 | 946 | 144.78 | 47.50 |
| N | 1 | 1.212 | 86.904 | 94.455 | 114.104 | 940 | 143.51 | 47.10 |
| N | 1 | 1.223 | 87.206 | 94.618 | 114.154 | 939 | 143.93 | 47.17 |
| N | 1 | 1.228 | 87.476 | 94.835 | 114.322 | 943 | 144.49 | 47.38 |
| N | 1 | 1.212 | 88.092 | 95.447 | 114.914 | 964 | 146.07 | 48.15 |
| N | 1 | 1.231 | 86.900 | 94.344 | 113.906 | 930 | 143.22 | 46.85 |
| O | 1 | 2.099 | 41.747 | 53.471 | 85.404 | 204 | 33.43 | 8.93 |
| O | 1 | 1.273 | 44.530 | 60.400 | 90.534 | 359 | 49.20 | 14.77 |
| O | 1 | 2.066 | 41.053 | 53.889 | 85.747 | 214 | 34.38 | 9.32 |
| O | 1 | 1.240 | 45.409 | 61.864 | 91.792 | 401 | 52.53 | 16.20 |
| O | 1 | 1.243 | 43.380 | 60.669 | 91.014 | 378 | 49.81 | 15.31 |
| O | 1 | 1.281 | 43.796 | 59.907 | 90.198 | 349 | 48.08 | 14.38 |
| O | 1 | 1.235 | 44.387 | 61.645 | 91.744 | 401 | 52.04 | 16.14 |
| O | 1 | 1.285 | 44.928 | 60.258 | 90.331 | 351 | 48.88 | 14.54 |
| O | 1 | 2.082 | 40.903 | 53.388 | 85.417 | 205 | 33.25 | 8.94 |
| O | 1 | 2.082 | 40.642 | 53.169 | 85.286 | 201 | 32.75 | 8.79 |
| O | 1 | 1.265 | 44.143 | 60.610 | 90.769 | 367 | 49.68 | 15.03 |
| O | 1 | 1.256 | 41.243 | 59.540 | 90.247 | 355 | 47.24 | 14.44 |
| O | 1 | 1.222 | 43.143 | 61.812 | 92.077 | 416 | 52.41 | 16.52 |
| O | 1 | 1.212 | 44.483 | 62.572 | 92.646 | 435 | 54.14 | 17.17 |
| O | 1 | 1.262 | 44.304 | 60.931 | 91.041 | 376 | 50.41 | 15.34 |
| O | 1 | 1.293 | 44.500 | 60.028 | 90.152 | 345 | 48.36 | 14.33 |
| O | 1 | 2.063 | 40.070 | 53.333 | 85.458 | 207 | 33.12 | 8.99 |
| O | 1 | 1.252 | 43.346 | 60.510 | 90.818 | 371 | 49.45 | 15.09 |
| O | 1 | 2.044 | 41.440 | 54.748 | 86.306 | 230 | 36.34 | 9.96 |
| O | 1 | 1.247 | 41.622 | 60.141 | 90.712 | 370 | 48.61 | 14.97 |
| O | 1 | 1.279 | 43.823 | 59.994 | 90.248 | 350 | 48.28 | 14.44 |
| O | 1 | 1.226 | 43.579 | 61.780 | 92.011 | 413 | 52.34 | 16.45 |
| O | 1 | 1.223 | 44.204 | 62.029 | 92.156 | 417 | 52.91 | 16.61 |
| O | 1 | 1.228 | 45.500 | 62.409 | 92.302 | 419 | 53.77 | 16.78 |
| O | 1 | 2.072 | 42.653 | 54.297 | 85.917 | 218 | 35.31 | 9.51 |
| O | 1 | 2.041 | 39.766 | 53.663 | 85.673 | 213 | 33.87 | 9.24 |
| O | 1 | 1.212 | 43.656 | 62.440 | 92.587 | 434 | 53.84 | 17.10 |
| O | 1 | 1.264 | 43.808 | 60.036 | 90.381 | 356 | 48.37 | 14.59 |
| O | 1 | 1.279 | 44.134 | 60.268 | 90.466 | 357 | 48.90 | 14.69 |
| O | 1 | 1.263 | 45.164 | 60.919 | 90.934 | 372 | 50.38 | 15.22 |
| O | 1 | 1.264 | 44.425 | 60.545 | 90.704 | 365 | 49.53 | 14.96 |
| O | 1 | 1.231 | 42.913 | 61.183 | 91.536 | 397 | 50.98 | 15.91 |
| Ag | 1 | 2.397 | 6.896 | 39.340 | 77.842 | 49 | 0.20 | 0.05 |
| Ag | 1 | 2.446 | 6.661 | 39.278 | 77.809 | 43 | 0.18 | 0.04 |
| Ag | 1 | 2.510 | 6.750 | 39.252 | 77.796 | 41 | 0.17 | 0.04 |
| Ag | 1 | 2.417 | 7.022 | 39.352 | 77.848 | 50 | 0.20 | 0.05 |
| Ag | 1 | 2.321 | 6.654 | 39.280 | 77.811 | 44 | 0.18 | 0.05 |
| Ag | 1 | 2.238 | 7.268 | 39.420 | 77.883 | 56 | 0.23 | 0.06 |
| In | 1 | 2.041 | 15.923 | 41.817 | 79.138 | 293 | 1.01 | 0.26 |
| In | 1 | 2.066 | 15.660 | 41.635 | 79.039 | 274 | 0.95 | 0.25 |
| In | 1 | 2.082 | 15.513 | 41.686 | 79.069 | 280 | 0.97 | 0.25 |
| In | 1 | 2.063 | 16.017 | 41.781 | 79.118 | 289 | 1.00 | 0.26 |
| In | 1 | 2.044 | 15.972 | 41.739 | 79.095 | 285 | 0.99 | 0.26 |
| In | 1 | 2.077 | 15.497 | 41.767 | 79.114 | 288 | 1.00 | 0.26 |

### Limits

As a test, six supercells were drawn from the harmonic phonons' own distribution of displacements, with zero-point motion. This is the rms force that the harmonic constants miss in them, as a share of the whole, at the first of 100, 300 and 600 K where it passes 40%. The test's supercell is smaller than the phonons', and has harmonic constants of its own. A large share need not shift an element's mean frequency much.

| T (K) | All atoms of S5 | N | O | Ag | In |
| --- | --- | --- | --- | --- | --- |
| 100 | 28% | 22% | 32% | 44% | 22% |
| 300 | 47% | 30% | 56% | 68% | 31% |

The motion is harmonic, so the peaks are symmetric. These values have no error bar of their own. For these phonons DFT's structure of S5 was relaxed afresh in the learned potential, which changed it by 1.0% in volume and up to 0.39 Å in an atom's place. The phonons are those of the result, which can differ from the search's structure too. With the force constants interpolated between the supercell's own wave vectors, S5 has imaginary modes down to 0.73i THz, which are left out of any sum that meets them. At q = (1/2, 1/2, 1/2) in the conventional cell's reciprocal axes, interpolation gives 0.73i THz, and a supercell that holds that wave vector gives 0.69i THz. So the structure may distort when cold, and values that hang on the lowest modes are unsure. In S5 47% of the rms force at 300 K isn't harmonic, so its values at that temperature and above are rough. For Ag in S5 44% of the rms force isn't harmonic at 100 K, so that element's motion is rough from there. No separate long-range electric term is added to the phonons, so the splitting of longitudinal from transverse optical modes is missing at Γ and rough near it. The Ag–O shell has no clear end, as the next distance after 2.708 Å is 2.829 Å. Neutrons are strongly absorbed by natural In, and that absorption is left out.

## Optical properties of In3Ag3N4O16 in polymorph S5

It is one ordered structure, in space group P1.

#### Set-up

The cell has 52 atoms, and these vectors in Å, which fix the axes x, y and z and all fractional coordinates: a₁ = (6.0112, 0.0029, 0.0036); a₂ = (0.2886, 10.3527, -0.0128); a₃ = (2.5009, 4.9839, 10.6056). The ground state is that of r²SCAN+rVV10 in VASP, at 600 eV on a 3×2×2 mesh, with 424 valence electrons.

```
       N       E                     dE             d eps       ncg     rms          rms(c)
DAV:   1    -0.539456901831E+03   -0.53946E+03   -0.10149E+01  7312   0.238E+01    0.409E+00
DAV:   2    -0.539444838453E+03    0.12063E-01   -0.10660E+00  8256   0.967E+00    0.363E+00
DAV:   3    -0.539459900749E+03   -0.15062E-01   -0.22229E-01  8296   0.354E+00    0.258E+00
DAV:   4    -0.539466429879E+03   -0.65291E-02   -0.44943E-02  8192   0.232E+00    0.364E-01
DAV:   5    -0.539465093860E+03    0.13360E-02   -0.12328E-02  7824   0.108E+00    0.190E-01
DAV:   6    -0.539465536901E+03   -0.44304E-03   -0.47656E-03  8320   0.454E-01    0.134E-01
DAV:   7    -0.539465619647E+03   -0.82746E-04   -0.99041E-04  7848   0.247E-01    0.705E-02
DAV:   8    -0.539465636023E+03   -0.16376E-04   -0.24270E-04  5264   0.125E-01    0.256E-02
DAV:   9    -0.539465650541E+03   -0.14518E-04   -0.81788E-05  4112   0.983E-02
   1 F= -.53946565E+03 E0= -.53946565E+03  d E =-.100696E-11
```

Its density was then held while many empty bands were found on other meshes. ε₂ is the sum of the squared dipoles of all the vertical transitions at each energy, broadened by Gaussians of 0.1 eV, since tetrahedra need too much memory in so large a cell. This treats electrons and holes as independent, so it has no excitons, no local fields and no transitions that need a phonon. These are the optical run's main settings.

```
ENCUT = 600
NBANDS = 404
ISMEAR = 0
SIGMA = 0.1
METAGGA = R2SCAN
LUSE_VDW = True
BPARAM = 11.95
CPARAM = 0.0093
ICHARG = 11
LOPTICS = True
OMEGAMAX = 120
NEDOS = 12001
CSHIFT = 1e-06
```

#### Convergence

Both meshes are moved off Γ by half a step, along each axis that has more than one point. A point that lies right on a light band's edge gives that edge too much weight, and here the edge is at Γ.

On the 3×2×1 mesh VASP's real part begins with the static tensor:

```
  frequency dependent      REAL DIELECTRIC FUNCTION (independent particle, no local field effects) density-density
     E(ev)        X           Y           Z
    0.000000    3.606573    3.523686    3.747923
```

On the 4×3×2 mesh VASP's real part begins with the static tensor:

```
  frequency dependent      REAL DIELECTRIC FUNCTION (independent particle, no local field effects) density-density
     E(ev)        X           Y           Z
    0.000000    3.626576    3.535436    3.748631
```

| Mesh | Distinct points | Bands | Complete to (eV) | Least direct gap (eV) | ε₁(0) along x | Along y | Along z | Mean |
| --- | --- | --- | --- | --- | --- | --- | --- | --- |
| 3×2×1 | 3 | 408 | 25.5 | 2.356 | 3.606 | 3.523 | 3.747 | 3.626 |
| 4×3×2 | 12 | 416 | 25.94 | 2.180 | 3.626 | 3.535 | 3.748 | 3.636 |

A run is complete up to its top band's lowest level, measured from the valence top. VASP rounds the number of bands up to suit its processors, so two meshes can have unlike numbers. The finer mesh is the one used from here on. As a check, the static limit was also summed directly from the dipoles at the mesh's points, as ε = 1 + (8π e²/V) Σ w r²/ΔE, where r² is the squared dipole as a mean over x, y and z, with e² = 14.400 eV Å, V = 660.31 Å³ and w each point's weight with its spins. That gives 3.636, against 3.637 from VASP. Up to 23 eV, where both runs are complete, this sum is 3.513 on the coarser mesh and 3.514 on the finer. The table shows how this sum and the oscillator strengths build up with the transitions' energy.

| Up to (eV) | ε₁(0) so far | Electrons' worth of strength |
| --- | --- | --- |
| 3 | 1.046 | 0.16 |
| 4 | 1.342 | 1.97 |
| 5 | 1.620 | 4.61 |
| 6 | 1.973 | 9.84 |
| 7 | 2.210 | 14.52 |
| 8 | 2.359 | 18.55 |
| 9 | 2.523 | 24.23 |
| 10 | 2.666 | 30.42 |
| 12 | 2.880 | 42.67 |
| 14 | 3.032 | 54.97 |
| 16 | 3.175 | 70.31 |
| 18 | 3.322 | 90.64 |
| 20 | 3.416 | 106.80 |
| 22 | 3.485 | 121.28 |
| 24 | 3.538 | 134.80 |
| 26 | 3.575 | 145.73 |
| 28 | 3.597 | 153.25 |
| 30 | 3.607 | 157.17 |
| all | 3.636 | 177.36 |

A complete set of bands would give about the cell's 424 electrons, so 247 are missing, all in transitions above 25.94 eV. One electron's strength at the energy ΔE adds (4π e² ħ²/mV)/ΔE² = 2.09 eV²/ΔE² to the static permittivity. So the permittivity here is too low, by at most 247 × 2.09/25.94² = 0.77, and by less as far as those transitions lie higher.

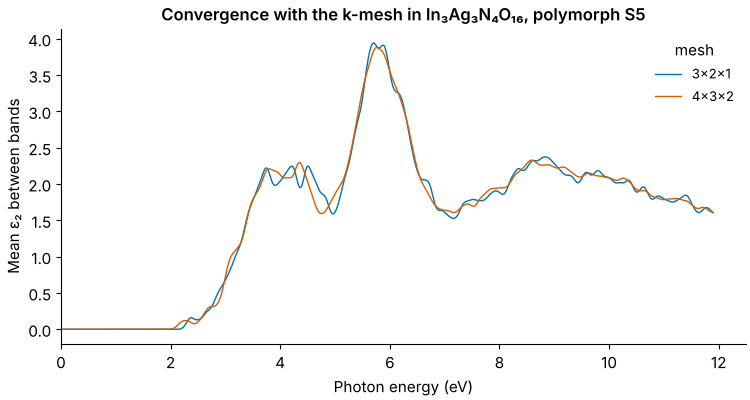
The mean ε₂ of transitions between bands on each k-mesh, as calculated, with no shift and no further smoothing.

#### The gap

The band edges were sought on the finer mesh and in a further run at the held density, at Γ and at the band edges' own points. These are VASP's levels in eV round the gap, where the edges and the least direct gap lie.

```
 k-point     2 :       0.0000    0.0000    0.0000
  band No.  band energies     occupation
    211       2.4896      2.00000
    212       2.6624      2.00000
    213       4.5667      0.00000
    214       5.2976      0.00000
```

So r²SCAN+rVV10 has the valence top at Γ and the conduction bottom at Γ, and its gap is 4.5667 − 2.6624 = 1.904 eV. The least direct gap is 1.904 eV, at Γ.

A semilocal functional tends to make gaps too narrow, so the levels were calculated again in the hybrid HSE06. A gap needs fewer k-points than a spectrum does. It was run at 500 eV on a 2×2×2 mesh, with the band edges' own points added at no weight where the mesh lacks them. r²SCAN was run first with the same settings and no rVV10, to give the starting orbitals and a gap to compare with.

```
 k-point     1 :       0.0000    0.0000    0.0000
  band No.  band energies     occupation
    211       2.5033      2.00000
    212       2.6767      2.00000
    213       4.6210      0.00000
    214       5.3133      0.00000
```

Its gap is 4.6210 − 2.6767 = 1.944 eV, and its least direct gap among these few points 1.944 eV. The hybrid then took these settings and cycles.

```
ENCUT = 500
NBANDS = 232
GGA = PE
LHFCALC = True
HFSCREEN = 0.20787
PRECFOCK = Fast
```

```
       N       E                     dE             d eps       ncg     rms          rms(c)
DAV:   1    -0.349753337242E+03   -0.34975E+03   -0.46774E+00  6848   0.170E+01    0.185E+00
DAV:   2    -0.349848637356E+03   -0.95300E-01   -0.65189E-01  7360   0.537E+00    0.131E+00
DAV:   3    -0.349846912022E+03    0.17253E-02   -0.11014E-01  6752   0.222E+00    0.925E-01
DAV:   4    -0.349845439155E+03    0.14729E-02   -0.31803E-02  6112   0.149E+00    0.626E-01
DAV:   5    -0.349845178500E+03    0.26066E-03   -0.12972E-02  5136   0.828E-01    0.484E-01
DAV:   6    -0.349844625864E+03    0.55264E-03   -0.15546E-03  2432   0.736E-01    0.352E-01
DAV:   7    -0.349844289491E+03    0.33637E-03   -0.12285E-03  2432   0.540E-01
   1 F= -.34984429E+03 E0= -.34984429E+03  d E =-.190074E-68
```

These are its levels at every point that was run.

```
 k-point     1 :       0.0000    0.0000    0.0000
  band No.  band energies     occupation
    211       1.6424      2.00000
    212       1.8365      2.00000
    213       4.9566      0.00000
    214       5.7970      0.00000
 k-point     2 :       0.5000    0.0000    0.0000
  band No.  band energies     occupation
    211       1.5791      2.00000
    212       1.7804      2.00000
    213       5.7620      0.00000
    214       5.9341      0.00000
 k-point     3 :       0.0000    0.5000    0.0000
  band No.  band energies     occupation
    211       1.6816      2.00000
    212       1.7634      2.00000
    213       5.5411      0.00000
    214       5.7347      0.00000
 k-point     4 :       0.5000    0.5000    0.0000
  band No.  band energies     occupation
    211       1.5911      2.00000
    212       1.7470      2.00000
    213       5.7328      0.00000
    214       5.9607      0.00000
 k-point     5 :       0.0000    0.0000    0.5000
  band No.  band energies     occupation
    211       1.7263      2.00000
    212       1.7742      2.00000
    213       5.0397      0.00000
    214       5.7913      0.00000
 k-point     6 :       0.5000    0.0000    0.5000
  band No.  band energies     occupation
    211       1.6375      2.00000
    212       1.7192      2.00000
    213       5.7647      0.00000
    214       5.9474      0.00000
 k-point     7 :       0.0000    0.5000    0.5000
  band No.  band energies     occupation
    211       1.6616      2.00000
    212       1.7565      2.00000
    213       5.5382      0.00000
    214       5.7603      0.00000
 k-point     8 :       0.5000    0.5000    0.5000
  band No.  band energies     occupation
    211       1.6048      2.00000
    212       1.7020      2.00000
    213       5.7486      0.00000
    214       5.9957      0.00000
```

The valence top lies at Γ and the conduction bottom at Γ, so the gap is 4.9566 − 1.8365 = 3.120 eV. Among these points the least direct gap is 3.120 eV, at Γ. At the same settings the hybrid thus changes the gap by +1.176 eV. Those settings, with no rVV10, a lower cutoff and fewer points, take the gap from r²SCAN+rVV10's 1.904 to 1.944 eV, which no error bar here covers. Against the gap of the spectrum's own bands, HSE06's lies 3.1201 − 1.9043 = 1.2158 eV higher. Moving all their empty levels up by that puts their least direct gap at 1.904 + 1.216 = 3.12 eV.

For an error bar both were run again on a 2×1×1 mesh. First r²SCAN, then HSE06:

```
 k-point     1 :       0.0000    0.0000    0.0000
  band No.  band energies     occupation
    211       2.5049      2.00000
    212       2.6793      2.00000
    213       4.6239      0.00000
    214       5.3109      0.00000
```

```
 k-point     1 :       0.0000    0.0000    0.0000
  band No.  band energies     occupation
    211       1.6432      2.00000
    212       1.8358      2.00000
    213       4.9681      0.00000
    214       5.7972      0.00000
```

Here the gaps are 4.6239 − 2.6793 = 1.945 eV and 4.9681 − 1.8358 = 3.132 eV, so the hybrid's change is +1.188 eV. HSE06's gaps on the two meshes differ by |3.1201 − 3.1323| = 0.0122 eV.

Heavy atoms' orbitals make up part of the band edges, so r²SCAN was also run with spinors and spin–orbit coupling, self-consistently on a 2×2×1 mesh with the band edges' own points added. These are the edges without the coupling, and then with it, where each level holds one electron.

```
 k-point     1 :       0.0000    0.0000    0.0000
  band No.  band energies     occupation
    211       2.5032      2.00000
    212       2.6764      2.00000
    213       4.6216      0.00000
    214       5.3133      0.00000
```

```
 k-point     1 :       0.0000    0.0000    0.0000
  band No.  band energies     occupation
    421       2.5361      1.00000
    422       2.5361      1.00000
    423       2.7038      1.00000
    424       2.7038      1.00000
    425       4.6217      0.00000
    426       4.6217      0.00000
    427       5.3140      0.00000
    428       5.3140      0.00000
```

The gap goes from 4.6216 − 2.6764 = 1.945 eV to 4.6217 − 2.7038 = 1.918 eV, a change of -0.027 eV. Added to HSE06's gap, that gives 3.09 eV. The spectrum below leaves the coupling out.

#### Which transitions are allowed

A transition's oscillator strength along an axis is f = ΔE |r|² / (ħ²/2m), with r the dipole between its two states, read from VASP's file WAVEDER. It is added up over degenerate levels, for one spin. ħ²/2m is 3.810 eV Å². Here and below, physical constants are CODATA's. V1 is the highest filled band and C1 the lowest empty one. Here a transition counts as allowed if f reaches 0.05 along some axis, as forbidden if it stays under 0.001, and as weak in between. These are the lowest at the points of the further run, among those from at most the 11 highest filled bands to at most the 7 lowest empty ones, with r²SCAN+rVV10's own energies.

At (0.125, 0.167, 0.25):

| ΔE (eV) | From | To | r² along x, y, z (Å²) | f along x | f along y | f along z | Kind |
| --- | --- | --- | --- | --- | --- | --- | --- |
| 2.180 | V1 (Ag d 50% and O p 46%) | C1 (In s 45%, O s 20% and O p 17%) | 0.0385, 0.0815, 0.0119 | 0.0220 | 0.0466 | 0.0068 | weak |
| 2.325 | V2 (Ag d 53% and O p 43%) | C1 (In s 45%, O s 20% and O p 17%) | 0.0332, 0.0166, 0.0028 | 0.0203 | 0.0101 | 0.0017 | weak |
| 2.479 | V3 (Ag d 50% and O p 46%) | C1 (In s 45%, O s 20% and O p 17%) | 0.0070, 0.0103, 0.0098 | 0.0046 | 0.0067 | 0.0064 | weak |
| 2.521 | V4 (O p 48% and Ag d 48%) | C1 (In s 45%, O s 20% and O p 17%) | 0.0226, 0.0058, 0.0337 | 0.0149 | 0.0039 | 0.0223 | weak |
| 2.574 | V5 (Ag d 53% and O p 44%) | C1 (In s 45%, O s 20% and O p 17%) | 0.0065, 0.0061, 0.0042 | 0.0044 | 0.0041 | 0.0028 | weak |
| 2.648 | V6 (Ag d 54% and O p 42%) | C1 (In s 45%, O s 20% and O p 17%) | 0.0055, 0.0013, 0.0015 | 0.0038 | 0.0009 | 0.0010 | weak |
| 2.660 | V1 (Ag d 50% and O p 46%) | C2 (O p 47% and N p 42%) | 0.0020, 0.0564, 0.0050 | 0.0014 | 0.0394 | 0.0035 | weak |
| 2.686 | V7 (Ag d 53% and O p 43%) | C1 (In s 45%, O s 20% and O p 17%) | 0.0175, 0.0105, 0.0265 | 0.0124 | 0.0074 | 0.0186 | weak |
| 2.732 | V8 (Ag d 51% and O p 45%) | C1 (In s 45%, O s 20% and O p 17%) | 0.0028, 0.0121, 0.0053 | 0.0020 | 0.0087 | 0.0038 | weak |
| 2.747 | V9 (Ag d 53% and O p 44%) | C1 (In s 45%, O s 20% and O p 17%) | 0.0018, 0.0096, 0.0324 | 0.0013 | 0.0069 | 0.0234 | weak |
| 2.801 | V1 (Ag d 50% and O p 46%) | C3 (O p 44% and N p 41%) | 0.0003, 0.0062, 0.0026 | 0.0002 | 0.0045 | 0.0019 | weak |
| 2.805 | V2 (Ag d 53% and O p 43%) | C2 (O p 47% and N p 42%) | 0.0047, 0.0038, 0.0039 | 0.0035 | 0.0028 | 0.0029 | weak |

At Γ:

| ΔE (eV) | From | To | r² along x, y, z (Å²) | f along x | f along y | f along z | Kind |
| --- | --- | --- | --- | --- | --- | --- | --- |
| 1.904 | V1 (Ag d 49% and O p 47%) | C1 (In s 51%, O s 23% and O p 11%) | 0.0217, 0.1746, 0.0052 | 0.0109 | 0.0872 | 0.0026 | allowed |
| 2.077 | V2 (Ag d 54% and O p 42%) | C1 (In s 51%, O s 23% and O p 11%) | 0.1227, 0.0186, 0.0097 | 0.0669 | 0.0102 | 0.0053 | allowed |
| 2.222 | V3 (O p 49% and Ag d 47%) | C1 (In s 51%, O s 23% and O p 11%) | 0.0251, 0.0208, 0.0150 | 0.0146 | 0.0121 | 0.0088 | weak |
| 2.240 | V4 (Ag d 50% and O p 46%) | C1 (In s 51%, O s 23% and O p 11%) | 0.0037, 0.0151, 0.0022 | 0.0022 | 0.0089 | 0.0013 | weak |
| 2.350 | V5 (Ag d 50% and O p 47%) | C1 (In s 51%, O s 23% and O p 11%) | 0.0054, 0.0012, 0.0111 | 0.0034 | 0.0008 | 0.0069 | weak |
| 2.364 | V6 (Ag d 54% and O p 42%) | C1 (In s 51%, O s 23% and O p 11%) | 0.0155, 0.0028, 0.0202 | 0.0096 | 0.0017 | 0.0125 | weak |
| 2.426 | V7 (Ag d 53% and O p 43%) | C1 (In s 51%, O s 23% and O p 11%) | 0.0270, 0.0027, 0.0011 | 0.0172 | 0.0017 | 0.0007 | weak |
| 2.489 | V8 (Ag d 50% and O p 46%) | C1 (In s 51%, O s 23% and O p 11%) | 0.0025, 0.0142, 0.0041 | 0.0016 | 0.0093 | 0.0027 | weak |
| 2.517 | V9 (Ag d 58% and O p 39%) | C1 (In s 51%, O s 23% and O p 11%) | 0.0032, 0.0020, 0.0181 | 0.0021 | 0.0013 | 0.0120 | weak |
| 2.632 | V10 (Ag d 57% and O p 40%) | C1 (In s 51%, O s 23% and O p 11%) | 0.0026, 0.0028, 0.0064 | 0.0018 | 0.0019 | 0.0044 | weak |
| 2.635 | V1 (Ag d 49% and O p 47%) | C2 (O p 48% and N p 42%) | 0.0004, 0.0610, 0.0033 | 0.0003 | 0.0422 | 0.0023 | weak |
| 2.642 | V11 (Ag d 49% and O p 45%) | C1 (In s 51%, O s 23% and O p 11%) | 0.0021, 0.0037, 0.0003 | 0.0014 | 0.0026 | 0.0002 | weak |

The lowest transition, at Γ, goes from Ag d 49% and O p 47% to In s 51%, O s 23% and O p 11%. It is allowed, with f = 0.087 along y.

#### The spectrum

These are rows of VASP's imaginary part, every 0.1 eV and then every 0.5, on the 4×3×2 mesh, from just under the gap, before any shift.

```
  frequency dependent IMAGINARY DIELECTRIC FUNCTION (independent particle, no local field effects) density-density
     E(ev)      X         Y         Z
    1.700000    0.000000    0.000000    0.000000
    1.800000    0.000000    0.000000    0.000000
    1.900000    0.000014    0.000040    0.000005
    2.000000    0.001459    0.004367    0.000584
    2.100000    0.022337    0.070575    0.011029
    2.200000    0.076051    0.197514    0.043873
    2.300000    0.151101    0.153359    0.055700
    2.400000    0.116779    0.078529    0.050159
    2.500000    0.094152    0.114750    0.095302
    2.600000    0.150074    0.287501    0.161345
    2.700000    0.200453    0.426279    0.276799
    2.800000    0.258860    0.367548    0.326220
    2.900000    0.339357    0.501353    0.426395
    3.000000    0.478905    0.982116    0.707637
    3.100000    0.730677    1.339633    0.917630
    3.200000    0.973357    1.246019    1.104959
    3.300000    1.192152    1.212478    1.283899
    3.400000    1.359870    1.699481    1.512643
    3.500000    1.534688    1.995059    1.834864
    3.600000    1.690844    2.075338    1.994184
    3.700000    1.981897    2.168834    2.146579
    3.800000    2.281711    2.104056    2.220622
    3.900000    2.356689    2.039913    2.137952
    4.000000    2.311119    1.972464    2.091900
    4.100000    2.177664    1.840761    2.248946
    4.200000    2.120802    1.746387    2.405154
    4.300000    2.387208    1.869243    2.494497
    4.400000    2.640561    1.714807    2.386518
    4.500000    2.247269    1.581473    2.252989
    4.600000    1.677775    1.525249    2.198573
    4.700000    1.415738    1.511987    1.937982
    4.800000    1.447955    1.629250    1.769679
    4.900000    1.538454    1.761667    1.875394
    5.000000    1.689784    1.733481    2.159103
    5.100000    1.849731    1.704236    2.424873
    5.200000    1.914704    1.863439    2.696993
    5.300000    2.116234    2.087404    3.283052
    5.400000    2.454821    2.295573    3.908226
    5.500000    2.877363    2.532356    4.413580
    5.600000    3.142585    2.728065    4.882614
    5.700000    3.537205    2.823897    5.182721
    5.800000    3.765036    2.979879    4.886066
    5.900000    3.749178    3.155343    4.398603
    6.000000    3.544713    3.252603    3.860500
    6.100000    3.385006    3.235025    3.449299
    6.200000    3.267717    3.074241    3.124443
    6.300000    3.158535    2.798149    2.702353
    6.400000    2.824766    2.566086    2.280289
    6.500000    2.417996    2.283152    1.953172
    6.600000    2.215387    2.022722    1.755528
    6.700000    2.016088    1.897664    1.682552
    6.800000    1.806297    1.826456    1.551396
    6.900000    1.758058    1.704442    1.513786
    7.000000    1.809934    1.622291    1.497405
    7.100000    1.846051    1.619252    1.408976
    7.200000    1.884232    1.568652    1.404385
    7.300000    2.017364    1.578360    1.436435
    7.400000    2.072251    1.661731    1.419236
    7.500000    2.058122    1.671589    1.377981
    7.600000    2.160766    1.772866    1.323212
    7.700000    2.287264    1.830647    1.396966
    7.800000    2.316946    1.892563    1.512963
    7.900000    2.225638    2.034146    1.565764
    8.000000    2.206448    2.051419    1.589740
    8.100000    2.197556    2.008131    1.649742
    8.200000    2.302373    2.019157    1.729974
    8.300000    2.402685    2.122707    1.910819
    8.400000    2.403383    2.151353    2.034537
    8.500000    2.476654    2.231195    2.119236
    8.600000    2.507129    2.347459    2.138017
    8.700000    2.410970    2.322436    2.125549
    8.800000    2.376431    2.223400    2.179580
    8.900000    2.400424    2.153179    2.232273
    9.000000    2.362545    2.113786    2.226298
    9.100000    2.329932    2.086965    2.225636
    9.200000    2.368164    2.031129    2.265308
    9.300000    2.231537    2.041929    2.248928
    9.400000    2.048979    2.069717    2.239108
    9.500000    2.073831    2.044923    2.192978
    9.600000    2.112757    2.020320    2.302607
    9.700000    2.093230    2.026724    2.280726
    9.800000    2.060925    2.070900    2.197543
    9.900000    2.033520    2.042871    2.218876
   10.000000    2.058287    1.958190    2.251935
   10.100000    1.989180    1.958312    2.231548
   10.200000    1.970606    1.947846    2.279852
   10.300000    2.007478    1.907434    2.281214
   10.400000    1.982465    1.852256    2.199315
   10.500000    1.933300    1.723898    2.129315
   10.600000    1.919661    1.634926    2.171808
   10.700000    1.867453    1.640743    2.145719
   10.800000    1.773164    1.681484    2.022866
   10.900000    1.771042    1.686229    1.955387
   11.000000    1.795574    1.676998    1.883419
   11.100000    1.796029    1.721988    1.864195
   11.200000    1.778729    1.710136    1.915947
   11.300000    1.706425    1.744949    1.919485
   11.400000    1.648952    1.769154    1.896521
   11.500000    1.606409    1.655430    1.898486
   11.600000    1.581524    1.552925    1.863816
   11.700000    1.621186    1.548890    1.856938
   11.800000    1.627338    1.487444    1.810738
   11.900000    1.551272    1.475715    1.803589
   12.000000    1.477312    1.513271    1.786952
   12.500000    1.514101    1.416002    1.615548
   13.000000    1.398145    1.413808    1.492917
   13.500000    1.496674    1.514470    1.445124
   14.000000    2.062472    2.491902    1.790785
   14.500000    1.572029    1.659133    1.603598
   15.000000    1.526899    1.480684    1.554403
   15.500000    1.591008    1.623854    1.567529
   16.000000    1.822524    1.775888    1.711472
   16.500000    1.864912    1.767946    1.972086
   17.000000    2.024617    1.935587    2.144490
   17.500000    2.082988    2.008237    2.267677
   18.000000    1.731509    1.717339    2.001393
   18.500000    1.535423    1.475625    1.622752
   19.000000    1.367143    1.332893    1.383919
   19.500000    1.190186    1.187342    1.278437
   20.000000    1.133709    1.140753    1.213171
   20.500000    1.136536    1.100510    1.210681
   21.000000    1.076679    1.161311    1.098521
   21.500000    1.125877    1.117676    1.119431
   22.000000    1.048619    1.054783    1.094063
   22.500000    0.982589    0.964431    1.052289
   23.000000    0.946481    0.908340    1.052726
   23.500000    0.919638    0.877815    0.959470
```

Every transition under 30 eV was moved up by the 1.216 eV that brings the gap to HSE06's, with its dipole kept, and ε₁ was found again. That takes the mean static permittivity from 3.64 to 3.26, with principal values from 3.10 to 3.43.

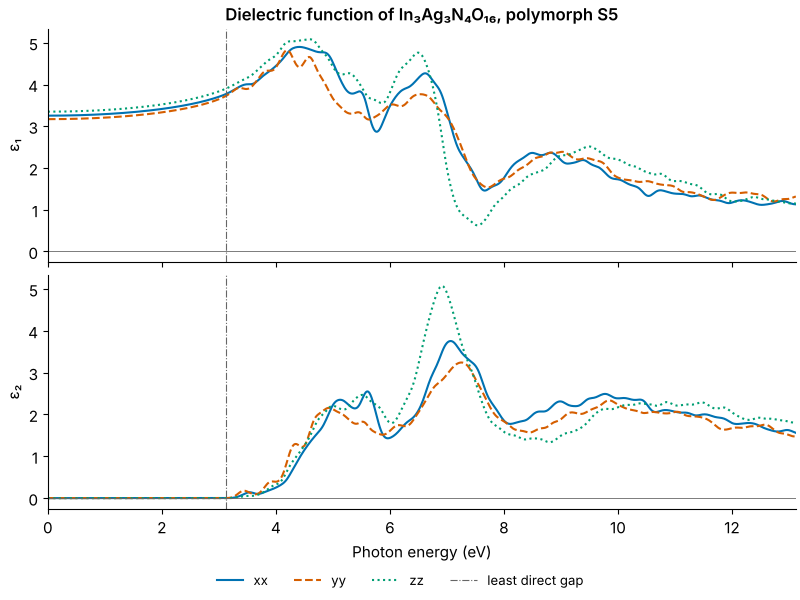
The real (top) and imaginary (bottom) diagonal parts of the dielectric tensor from independent transitions in r²SCAN+rVV10, moved up by 1.22 eV to HSE06's gap, smoothed by 0.05 eV.

The table gives the tensor that results, in the axes above, each value as a mean over 0.02 eV. The complex index is n + ik = √ε, the absorption coefficient is α = 4πk/λ, and the reflectance face on is |(√ε − 1)/(√ε + 1)|². In the table n, k and α are those of the mean of the tensor's diagonal, and R is the mean over its three principal polarisations.

| Energy (eV) | ε₁ xx | ε₁ yy | ε₁ zz | ε₁ xy | ε₁ xz | ε₁ yz | ε₂ xx | ε₂ yy | ε₂ zz | ε₂ xy | ε₂ xz | ε₂ yz | n | k | α (1/µm) | R (%) |
| --- | --- | --- | --- | --- | --- | --- | --- | --- | --- | --- | --- | --- | --- | --- | --- | --- |
| 0.0 | 3.25 | 3.17 | 3.35 | 0.05 | 0.12 | -0.04 | 0.00 | 0.00 | 0.00 | 0.00 | 0.00 | 0.00 | 1.805 | 0.000 | 0.00 | 8.2 |
| 0.5 | 3.26 | 3.18 | 3.36 | 0.05 | 0.12 | -0.04 | 0.00 | 0.00 | 0.00 | 0.00 | 0.00 | 0.00 | 1.807 | 0.000 | 0.00 | 8.3 |
| 1.0 | 3.29 | 3.21 | 3.39 | 0.05 | 0.13 | -0.05 | 0.00 | 0.00 | 0.00 | 0.00 | 0.00 | 0.00 | 1.815 | 0.000 | 0.00 | 8.4 |
| 1.5 | 3.34 | 3.26 | 3.44 | 0.05 | 0.13 | -0.05 | 0.00 | 0.00 | 0.00 | 0.00 | 0.00 | 0.00 | 1.829 | 0.000 | 0.00 | 8.6 |
| 2.0 | 3.41 | 3.33 | 3.52 | 0.05 | 0.14 | -0.05 | 0.00 | 0.00 | 0.00 | 0.00 | 0.00 | 0.00 | 1.850 | 0.000 | 0.00 | 8.9 |
| 2.2 | 3.45 | 3.37 | 3.57 | 0.05 | 0.14 | -0.05 | 0.00 | 0.00 | 0.00 | 0.00 | 0.00 | 0.00 | 1.861 | 0.000 | 0.00 | 9.1 |
| 2.3 | 3.48 | 3.40 | 3.59 | 0.05 | 0.14 | -0.06 | 0.00 | 0.00 | 0.00 | 0.00 | 0.00 | 0.00 | 1.867 | 0.000 | 0.00 | 9.1 |
| 2.4 | 3.50 | 3.42 | 3.62 | 0.05 | 0.15 | -0.06 | 0.00 | 0.00 | 0.00 | 0.00 | 0.00 | 0.00 | 1.874 | 0.000 | 0.00 | 9.2 |
| 2.5 | 3.53 | 3.45 | 3.64 | 0.05 | 0.15 | -0.06 | 0.00 | 0.00 | 0.00 | 0.00 | 0.00 | 0.00 | 1.882 | 0.000 | 0.00 | 9.4 |
| 2.6 | 3.56 | 3.48 | 3.68 | 0.05 | 0.15 | -0.06 | 0.00 | 0.00 | 0.00 | 0.00 | 0.00 | 0.00 | 1.890 | 0.000 | 0.00 | 9.5 |
| 2.7 | 3.59 | 3.52 | 3.71 | 0.05 | 0.15 | -0.06 | 0.00 | 0.00 | 0.00 | 0.00 | 0.00 | 0.00 | 1.898 | 0.000 | 0.00 | 9.6 |
| 2.8 | 3.62 | 3.55 | 3.75 | 0.05 | 0.16 | -0.06 | 0.00 | 0.00 | 0.00 | 0.00 | 0.00 | 0.00 | 1.908 | 0.000 | 0.00 | 9.7 |
| 2.9 | 3.66 | 3.60 | 3.79 | 0.05 | 0.16 | -0.06 | 0.00 | 0.00 | 0.00 | 0.00 | 0.00 | 0.00 | 1.919 | 0.000 | 0.00 | 9.9 |
| 3.0 | 3.71 | 3.65 | 3.83 | 0.04 | 0.16 | -0.06 | 0.00 | 0.00 | 0.00 | 0.00 | 0.00 | 0.00 | 1.931 | 0.000 | 0.00 | 10.1 |
| 3.1 | 3.76 | 3.71 | 3.89 | 0.04 | 0.17 | -0.07 | 0.00 | 0.00 | 0.00 | 0.00 | 0.00 | 0.00 | 1.945 | 0.000 | 0.00 | 10.3 |
| 3.2 | 3.82 | 3.79 | 3.95 | 0.03 | 0.17 | -0.06 | 0.00 | 0.00 | 0.00 | 0.00 | 0.00 | 0.00 | 1.962 | 0.000 | 0.01 | 10.5 |
| 3.3 | 3.90 | 3.90 | 4.02 | 0.02 | 0.17 | -0.05 | 0.02 | 0.06 | 0.01 | -0.02 | 0.00 | 0.01 | 1.986 | 0.007 | 0.23 | 10.9 |
| 3.4 | 3.98 | 3.92 | 4.10 | 0.04 | 0.17 | -0.06 | 0.07 | 0.18 | 0.04 | -0.06 | 0.00 | 0.05 | 2.000 | 0.024 | 0.83 | 11.1 |
| 3.5 | 4.01 | 3.88 | 4.15 | 0.08 | 0.17 | -0.11 | 0.14 | 0.16 | 0.06 | -0.04 | -0.03 | 0.07 | 2.004 | 0.030 | 1.06 | 11.2 |
| 3.6 | 4.00 | 3.97 | 4.24 | 0.10 | 0.22 | -0.14 | 0.13 | 0.09 | 0.05 | -0.01 | -0.04 | 0.04 | 2.018 | 0.022 | 0.80 | 11.4 |
| 3.7 | 4.12 | 4.16 | 4.37 | 0.07 | 0.22 | -0.15 | 0.09 | 0.10 | 0.08 | 0.03 | -0.02 | 0.03 | 2.054 | 0.022 | 0.83 | 11.9 |
| 3.8 | 4.24 | 4.33 | 4.50 | 0.03 | 0.24 | -0.18 | 0.14 | 0.25 | 0.15 | 0.02 | -0.04 | 0.02 | 2.088 | 0.044 | 1.68 | 12.4 |
| 3.9 | 4.33 | 4.32 | 4.61 | 0.00 | 0.29 | -0.19 | 0.20 | 0.42 | 0.26 | 0.00 | -0.02 | 0.01 | 2.103 | 0.070 | 2.76 | 12.7 |
| 4.0 | 4.44 | 4.38 | 4.68 | -0.02 | 0.29 | -0.26 | 0.25 | 0.37 | 0.32 | -0.05 | 0.00 | 0.02 | 2.123 | 0.074 | 3.00 | 13.0 |
| 4.1 | 4.57 | 4.67 | 4.88 | 0.01 | 0.33 | -0.36 | 0.32 | 0.46 | 0.39 | -0.09 | -0.02 | -0.08 | 2.172 | 0.090 | 3.76 | 13.7 |
| 4.2 | 4.76 | 4.88 | 5.04 | 0.02 | 0.39 | -0.37 | 0.44 | 0.89 | 0.66 | -0.10 | 0.03 | -0.28 | 2.218 | 0.150 | 6.40 | 14.5 |
| 4.3 | 4.88 | 4.63 | 5.03 | 0.04 | 0.42 | -0.15 | 0.70 | 1.32 | 0.90 | -0.16 | 0.09 | -0.44 | 2.212 | 0.219 | 9.56 | 14.7 |
| 4.4 | 4.91 | 4.36 | 5.05 | 0.16 | 0.43 | 0.06 | 0.93 | 1.27 | 1.06 | -0.16 | 0.16 | -0.30 | 2.199 | 0.247 | 11.04 | 14.6 |
| 4.5 | 4.88 | 4.53 | 5.06 | 0.14 | 0.42 | 0.01 | 1.15 | 1.18 | 1.25 | -0.05 | 0.20 | -0.13 | 2.214 | 0.270 | 12.32 | 14.8 |
| 4.6 | 4.84 | 4.73 | 5.10 | 0.06 | 0.41 | -0.08 | 1.34 | 1.61 | 1.48 | -0.11 | 0.30 | -0.16 | 2.235 | 0.330 | 15.40 | 15.4 |
| 4.7 | 4.79 | 4.40 | 5.02 | 0.13 | 0.35 | -0.06 | 1.51 | 1.98 | 1.79 | -0.20 | 0.34 | -0.20 | 2.212 | 0.398 | 18.95 | 15.6 |
| 4.8 | 4.77 | 4.16 | 4.80 | 0.24 | 0.35 | -0.07 | 1.65 | 2.05 | 1.98 | -0.22 | 0.38 | -0.19 | 2.183 | 0.434 | 21.09 | 15.4 |
| 4.9 | 4.77 | 3.93 | 4.68 | 0.38 | 0.25 | -0.12 | 1.93 | 2.17 | 2.11 | -0.13 | 0.52 | -0.24 | 2.165 | 0.478 | 23.73 | 15.5 |
| 5.0 | 4.54 | 3.64 | 4.41 | 0.35 | 0.04 | -0.07 | 2.25 | 2.14 | 2.24 | 0.05 | 0.47 | -0.41 | 2.115 | 0.522 | 26.47 | 15.2 |
| 5.1 | 4.20 | 3.52 | 4.25 | 0.25 | 0.03 | 0.13 | 2.36 | 2.05 | 2.15 | 0.08 | 0.32 | -0.47 | 2.066 | 0.529 | 27.33 | 14.7 |
| 5.2 | 3.92 | 3.36 | 4.24 | 0.15 | 0.06 | 0.34 | 2.34 | 1.99 | 2.10 | 0.02 | 0.31 | -0.35 | 2.029 | 0.527 | 27.79 | 14.2 |
| 5.3 | 3.78 | 3.29 | 4.30 | 0.24 | 0.09 | 0.38 | 2.19 | 1.85 | 2.21 | -0.13 | 0.31 | -0.15 | 2.014 | 0.517 | 27.80 | 13.9 |
| 5.4 | 3.79 | 3.32 | 4.15 | 0.46 | 0.06 | 0.36 | 2.11 | 1.75 | 2.40 | -0.07 | 0.39 | -0.01 | 2.006 | 0.520 | 28.46 | 13.8 |
| 5.5 | 3.88 | 3.34 | 3.96 | 0.51 | -0.09 | 0.23 | 2.30 | 1.85 | 2.49 | 0.21 | 0.41 | 0.20 | 2.008 | 0.551 | 30.71 | 14.1 |
| 5.6 | 3.48 | 3.13 | 3.70 | 0.26 | -0.22 | -0.06 | 2.64 | 1.76 | 2.42 | 0.33 | 0.21 | 0.12 | 1.944 | 0.584 | 33.17 | 13.7 |
| 5.7 | 2.92 | 3.20 | 3.65 | 0.18 | -0.10 | -0.06 | 2.34 | 1.59 | 2.26 | 0.20 | 0.06 | -0.13 | 1.885 | 0.548 | 31.64 | 12.6 |
| 5.8 | 2.83 | 3.27 | 3.59 | 0.19 | 0.00 | 0.10 | 1.77 | 1.54 | 2.22 | 0.20 | 0.04 | -0.18 | 1.864 | 0.494 | 29.05 | 11.7 |
| 5.9 | 3.18 | 3.40 | 3.53 | 0.15 | 0.09 | 0.17 | 1.43 | 1.50 | 1.98 | 0.19 | 0.05 | -0.13 | 1.886 | 0.434 | 25.97 | 11.4 |
| 6.0 | 3.49 | 3.52 | 3.79 | 0.13 | 0.14 | 0.22 | 1.43 | 1.60 | 1.77 | 0.12 | 0.10 | -0.09 | 1.942 | 0.412 | 25.04 | 12.0 |
| 6.1 | 3.71 | 3.52 | 4.16 | 0.23 | 0.16 | 0.28 | 1.52 | 1.74 | 1.83 | 0.06 | 0.16 | 0.00 | 1.994 | 0.426 | 26.32 | 12.8 |
| 6.2 | 3.86 | 3.46 | 4.40 | 0.33 | 0.13 | 0.23 | 1.67 | 1.74 | 2.11 | 0.16 | 0.21 | 0.17 | 2.028 | 0.454 | 28.52 | 13.4 |
| 6.3 | 3.91 | 3.56 | 4.50 | 0.31 | 0.07 | 0.00 | 1.83 | 1.70 | 2.38 | 0.23 | 0.23 | 0.18 | 2.055 | 0.479 | 30.61 | 14.0 |
| 6.4 | 4.00 | 3.73 | 4.66 | 0.31 | 0.06 | -0.01 | 1.90 | 1.84 | 2.65 | 0.29 | 0.16 | -0.02 | 2.095 | 0.509 | 32.99 | 14.7 |
| 6.5 | 4.16 | 3.77 | 4.80 | 0.30 | 0.09 | 0.07 | 2.08 | 2.05 | 3.18 | 0.34 | 0.13 | -0.06 | 2.137 | 0.570 | 37.53 | 15.8 |
| 6.6 | 4.29 | 3.76 | 4.63 | 0.32 | 0.17 | 0.18 | 2.39 | 2.26 | 3.81 | 0.42 | 0.13 | -0.08 | 2.158 | 0.654 | 43.75 | 16.9 |
| 6.7 | 4.21 | 3.70 | 4.25 | 0.27 | 0.24 | 0.28 | 2.84 | 2.50 | 4.36 | 0.58 | 0.20 | 0.05 | 2.149 | 0.752 | 51.08 | 17.9 |
| 6.8 | 4.00 | 3.51 | 3.69 | 0.12 | 0.26 | 0.29 | 3.10 | 2.71 | 4.82 | 0.73 | 0.32 | 0.24 | 2.107 | 0.840 | 57.92 | 18.6 |
| 6.9 | 3.83 | 3.36 | 2.87 | -0.20 | 0.19 | 0.06 | 3.45 | 2.79 | 5.14 | 0.77 | 0.44 | 0.42 | 2.051 | 0.925 | 64.69 | 19.5 |
| 7.0 | 3.35 | 3.24 | 1.95 | -0.41 | 0.04 | -0.22 | 3.74 | 2.95 | 4.93 | 0.53 | 0.46 | 0.26 | 1.956 | 0.990 | 70.27 | 20.0 |
| 7.1 | 2.85 | 3.01 | 1.35 | -0.42 | 0.03 | -0.17 | 3.77 | 3.13 | 4.50 | 0.37 | 0.41 | 0.02 | 1.858 | 1.023 | 73.62 | 20.0 |
| 7.2 | 2.43 | 2.70 | 0.98 | -0.48 | -0.01 | -0.04 | 3.58 | 3.24 | 3.95 | 0.23 | 0.50 | -0.04 | 1.756 | 1.022 | 74.60 | 19.4 |
| 7.3 | 2.24 | 2.35 | 0.85 | -0.45 | -0.21 | 0.08 | 3.41 | 3.25 | 3.49 | 0.03 | 0.45 | 0.02 | 1.680 | 1.007 | 74.48 | 18.6 |
| 7.4 | 2.03 | 1.97 | 0.76 | -0.30 | -0.20 | 0.08 | 3.28 | 3.11 | 3.17 | -0.13 | 0.30 | 0.18 | 1.605 | 0.993 | 74.48 | 17.9 |
| 7.5 | 1.79 | 1.75 | 0.62 | -0.07 | -0.16 | -0.10 | 3.19 | 2.85 | 2.79 | -0.12 | 0.30 | 0.24 | 1.523 | 0.967 | 73.48 | 16.9 |
| 7.6 | 1.47 | 1.60 | 0.64 | -0.01 | -0.21 | -0.17 | 2.89 | 2.60 | 2.34 | 0.03 | 0.29 | 0.10 | 1.437 | 0.909 | 70.01 | 15.3 |
| 7.7 | 1.46 | 1.52 | 0.80 | -0.05 | -0.23 | -0.14 | 2.46 | 2.33 | 1.99 | 0.08 | 0.24 | 0.08 | 1.387 | 0.815 | 63.59 | 13.0 |
| 7.8 | 1.57 | 1.57 | 1.04 | -0.08 | -0.24 | -0.17 | 2.25 | 2.06 | 1.77 | 0.07 | 0.16 | 0.04 | 1.388 | 0.730 | 57.75 | 11.1 |
| 7.9 | 1.60 | 1.69 | 1.20 | -0.08 | -0.19 | -0.16 | 2.05 | 1.91 | 1.70 | 0.05 | 0.11 | 0.02 | 1.398 | 0.676 | 54.12 | 10.0 |
| 8.0 | 1.75 | 1.75 | 1.31 | -0.04 | -0.14 | -0.19 | 1.84 | 1.84 | 1.58 | 0.04 | 0.10 | -0.04 | 1.410 | 0.621 | 50.32 | 9.0 |
| 8.1 | 1.98 | 1.78 | 1.48 | -0.03 | -0.08 | -0.15 | 1.76 | 1.73 | 1.52 | 0.08 | 0.12 | -0.11 | 1.442 | 0.579 | 47.51 | 8.5 |
| 8.2 | 2.13 | 1.90 | 1.56 | -0.03 | -0.08 | -0.07 | 1.80 | 1.62 | 1.50 | 0.08 | 0.17 | -0.14 | 1.474 | 0.557 | 46.25 | 8.3 |
| 8.3 | 2.20 | 2.00 | 1.64 | -0.07 | -0.09 | -0.01 | 1.84 | 1.62 | 1.42 | 0.11 | 0.17 | -0.09 | 1.497 | 0.543 | 45.69 | 8.3 |
| 8.4 | 2.31 | 2.06 | 1.79 | -0.09 | -0.07 | -0.02 | 1.86 | 1.58 | 1.40 | 0.03 | 0.22 | -0.07 | 1.527 | 0.527 | 44.88 | 8.3 |
| 8.5 | 2.38 | 2.20 | 1.86 | 0.00 | -0.15 | 0.00 | 2.00 | 1.57 | 1.44 | 0.05 | 0.29 | -0.07 | 1.559 | 0.535 | 46.08 | 8.8 |
| 8.6 | 2.32 | 2.26 | 1.91 | -0.04 | -0.29 | 0.01 | 2.08 | 1.66 | 1.42 | 0.11 | 0.24 | -0.04 | 1.569 | 0.548 | 47.77 | 9.1 |
| 8.7 | 2.30 | 2.28 | 1.94 | -0.06 | -0.32 | 0.00 | 2.06 | 1.67 | 1.39 | 0.04 | 0.08 | -0.06 | 1.571 | 0.543 | 47.86 | 9.0 |
| 8.8 | 2.38 | 2.39 | 2.08 | 0.04 | -0.22 | 0.06 | 2.13 | 1.74 | 1.32 | 0.07 | -0.01 | -0.04 | 1.604 | 0.538 | 48.01 | 9.2 |
| 8.9 | 2.33 | 2.35 | 2.24 | 0.00 | -0.14 | 0.06 | 2.27 | 1.83 | 1.39 | 0.16 | 0.05 | 0.05 | 1.620 | 0.565 | 50.99 | 9.8 |
| 9.0 | 2.18 | 2.40 | 2.31 | -0.04 | -0.19 | -0.02 | 2.33 | 1.87 | 1.50 | 0.16 | 0.08 | 0.09 | 1.624 | 0.585 | 53.36 | 10.2 |
| 9.1 | 2.09 | 2.36 | 2.30 | -0.07 | -0.20 | -0.08 | 2.24 | 2.02 | 1.56 | 0.18 | 0.02 | 0.04 | 1.616 | 0.600 | 55.34 | 10.4 |
| 9.2 | 2.12 | 2.25 | 2.35 | -0.14 | -0.16 | -0.08 | 2.20 | 2.06 | 1.58 | 0.20 | -0.02 | -0.02 | 1.614 | 0.603 | 56.24 | 10.4 |
| 9.3 | 2.15 | 2.19 | 2.42 | -0.22 | -0.12 | -0.02 | 2.19 | 2.02 | 1.64 | 0.12 | -0.03 | -0.05 | 1.617 | 0.602 | 56.78 | 10.4 |
| 9.4 | 2.21 | 2.23 | 2.48 | -0.18 | -0.06 | 0.00 | 2.29 | 2.01 | 1.72 | 0.04 | -0.02 | 0.04 | 1.638 | 0.612 | 58.35 | 10.8 |
| 9.5 | 2.11 | 2.23 | 2.53 | -0.14 | -0.06 | -0.07 | 2.40 | 2.10 | 1.87 | 0.00 | 0.03 | 0.03 | 1.645 | 0.645 | 62.12 | 11.3 |
| 9.6 | 2.05 | 2.18 | 2.46 | -0.08 | -0.07 | -0.05 | 2.39 | 2.15 | 2.02 | 0.01 | 0.01 | 0.01 | 1.637 | 0.669 | 65.05 | 11.6 |
| 9.7 | 1.99 | 2.16 | 2.38 | -0.08 | -0.04 | -0.07 | 2.47 | 2.22 | 2.11 | 0.06 | 0.05 | 0.02 | 1.631 | 0.695 | 68.35 | 12.0 |
| 9.8 | 1.84 | 2.05 | 2.25 | -0.13 | -0.09 | -0.07 | 2.50 | 2.34 | 2.14 | 0.06 | 0.09 | 0.01 | 1.605 | 0.725 | 72.06 | 12.3 |
| 9.9 | 1.74 | 1.85 | 2.23 | -0.15 | -0.14 | -0.11 | 2.42 | 2.33 | 2.11 | 0.01 | 0.04 | 0.04 | 1.571 | 0.728 | 73.03 | 12.1 |
| 10.0 | 1.74 | 1.77 | 2.21 | -0.13 | -0.10 | -0.16 | 2.38 | 2.23 | 2.17 | -0.04 | -0.01 | -0.01 | 1.558 | 0.725 | 73.47 | 12.0 |
| 10.1 | 1.68 | 1.72 | 2.15 | -0.05 | -0.05 | -0.17 | 2.40 | 2.17 | 2.22 | -0.07 | -0.03 | -0.08 | 1.545 | 0.733 | 75.00 | 12.0 |
| 10.2 | 1.60 | 1.71 | 2.06 | -0.01 | 0.03 | -0.11 | 2.37 | 2.12 | 2.23 | 0.00 | 0.00 | -0.12 | 1.526 | 0.734 | 75.84 | 11.8 |
| 10.3 | 1.57 | 1.68 | 2.05 | -0.02 | 0.04 | -0.07 | 2.34 | 2.10 | 2.23 | 0.03 | 0.09 | -0.11 | 1.518 | 0.732 | 76.47 | 11.8 |
| 10.4 | 1.49 | 1.66 | 1.96 | -0.04 | -0.03 | -0.07 | 2.37 | 2.04 | 2.28 | 0.07 | 0.16 | -0.08 | 1.502 | 0.743 | 78.30 | 11.8 |
| 10.5 | 1.31 | 1.69 | 1.91 | -0.11 | -0.10 | -0.10 | 2.27 | 2.03 | 2.24 | 0.06 | 0.14 | -0.11 | 1.478 | 0.738 | 78.55 | 11.7 |
| 10.6 | 1.36 | 1.66 | 1.85 | -0.12 | -0.12 | -0.06 | 2.06 | 2.07 | 2.24 | -0.03 | 0.12 | -0.16 | 1.465 | 0.725 | 77.85 | 11.3 |
| 10.7 | 1.47 | 1.62 | 1.85 | -0.01 | -0.13 | 0.00 | 2.06 | 2.05 | 2.19 | -0.04 | 0.11 | -0.11 | 1.469 | 0.714 | 77.45 | 11.1 |
| 10.8 | 1.46 | 1.59 | 1.86 | 0.00 | -0.18 | -0.05 | 2.11 | 2.03 | 2.28 | 0.06 | 0.09 | -0.06 | 1.472 | 0.727 | 79.58 | 11.4 |
| 10.9 | 1.41 | 1.59 | 1.71 | -0.06 | -0.17 | -0.09 | 2.10 | 2.02 | 2.30 | 0.07 | 0.02 | -0.12 | 1.453 | 0.736 | 81.36 | 11.5 |
| 11.0 | 1.38 | 1.56 | 1.68 | -0.08 | -0.14 | -0.07 | 2.07 | 2.07 | 2.21 | 0.07 | 0.01 | -0.16 | 1.441 | 0.733 | 81.74 | 11.3 |
| 11.1 | 1.38 | 1.44 | 1.70 | -0.11 | -0.15 | -0.06 | 2.04 | 2.05 | 2.22 | 0.05 | -0.01 | -0.18 | 1.431 | 0.735 | 82.69 | 11.3 |
| 11.2 | 1.36 | 1.42 | 1.65 | -0.11 | -0.09 | -0.01 | 2.05 | 1.96 | 2.25 | 0.02 | -0.04 | -0.23 | 1.420 | 0.735 | 83.41 | 11.2 |
| 11.3 | 1.31 | 1.42 | 1.60 | -0.10 | -0.06 | 0.05 | 2.00 | 1.96 | 2.23 | 0.01 | 0.03 | -0.22 | 1.407 | 0.732 | 83.86 | 11.1 |
| 11.4 | 1.35 | 1.38 | 1.59 | -0.10 | -0.10 | 0.09 | 1.97 | 1.95 | 2.27 | 0.01 | 0.03 | -0.21 | 1.406 | 0.733 | 84.73 | 11.1 |
| 11.5 | 1.32 | 1.32 | 1.46 | -0.11 | -0.13 | 0.16 | 2.01 | 1.92 | 2.30 | -0.01 | 0.05 | -0.16 | 1.388 | 0.748 | 87.17 | 11.4 |
| 11.6 | 1.25 | 1.26 | 1.37 | -0.10 | -0.15 | 0.14 | 1.99 | 1.87 | 2.21 | -0.05 | -0.01 | -0.08 | 1.358 | 0.744 | 87.48 | 11.2 |
| 11.7 | 1.23 | 1.22 | 1.37 | -0.06 | -0.13 | 0.11 | 1.94 | 1.74 | 2.13 | -0.06 | -0.02 | -0.07 | 1.341 | 0.722 | 85.61 | 10.6 |
| 11.8 | 1.22 | 1.30 | 1.38 | -0.04 | -0.14 | 0.10 | 1.92 | 1.64 | 2.16 | -0.04 | -0.06 | -0.05 | 1.343 | 0.711 | 84.99 | 10.4 |
| 11.9 | 1.16 | 1.38 | 1.26 | -0.04 | -0.08 | 0.09 | 1.89 | 1.63 | 2.17 | -0.02 | -0.10 | -0.05 | 1.331 | 0.712 | 85.85 | 10.4 |
| 12.0 | 1.17 | 1.42 | 1.19 | -0.04 | -0.02 | 0.10 | 1.78 | 1.68 | 2.04 | -0.02 | -0.07 | -0.04 | 1.320 | 0.695 | 84.55 | 10.0 |
| 12.1 | 1.22 | 1.39 | 1.20 | -0.05 | -0.01 | 0.08 | 1.77 | 1.69 | 1.97 | -0.03 | -0.02 | -0.03 | 1.319 | 0.685 | 84.02 | 9.8 |
| 12.2 | 1.23 | 1.41 | 1.22 | -0.02 | -0.03 | 0.08 | 1.79 | 1.67 | 1.89 | -0.04 | 0.01 | -0.03 | 1.321 | 0.676 | 83.54 | 9.6 |
| 12.3 | 1.20 | 1.41 | 1.28 | 0.00 | -0.04 | 0.07 | 1.80 | 1.72 | 1.86 | -0.01 | 0.01 | -0.03 | 1.325 | 0.677 | 84.42 | 9.7 |
| 12.4 | 1.15 | 1.37 | 1.32 | 0.00 | -0.07 | 0.07 | 1.78 | 1.71 | 1.90 | 0.01 | 0.02 | -0.04 | 1.321 | 0.681 | 85.57 | 9.7 |
| 12.5 | 1.11 | 1.37 | 1.26 | -0.04 | -0.08 | 0.09 | 1.72 | 1.73 | 1.93 | 0.05 | -0.01 | -0.05 | 1.310 | 0.684 | 86.71 | 9.8 |
| 12.6 | 1.13 | 1.29 | 1.25 | -0.08 | -0.07 | 0.12 | 1.65 | 1.77 | 1.89 | 0.01 | -0.02 | -0.02 | 1.299 | 0.682 | 87.11 | 9.7 |
| 12.7 | 1.15 | 1.19 | 1.22 | -0.07 | -0.07 | 0.10 | 1.61 | 1.68 | 1.90 | -0.02 | -0.02 | 0.02 | 1.282 | 0.675 | 86.95 | 9.5 |
| 12.8 | 1.19 | 1.21 | 1.20 | -0.04 | -0.05 | 0.08 | 1.58 | 1.56 | 1.87 | -0.04 | -0.03 | 0.04 | 1.275 | 0.655 | 84.98 | 9.0 |
| 12.9 | 1.22 | 1.27 | 1.18 | -0.03 | -0.05 | 0.05 | 1.62 | 1.55 | 1.86 | 0.00 | -0.02 | 0.05 | 1.284 | 0.652 | 85.28 | 9.0 |
| 13.0 | 1.17 | 1.25 | 1.15 | -0.07 | -0.05 | 0.02 | 1.63 | 1.51 | 1.82 | -0.02 | -0.02 | 0.02 | 1.270 | 0.652 | 85.89 | 8.9 |
| 13.1 | 1.12 | 1.32 | 1.15 | -0.05 | -0.07 | 0.02 | 1.56 | 1.47 | 1.80 | -0.07 | -0.01 | -0.01 | 1.266 | 0.636 | 84.43 | 8.6 |
| 13.5 | 1.25 | 1.37 | 1.09 | 0.00 | -0.03 | 0.05 | 1.52 | 1.49 | 1.70 | 0.01 | -0.05 | 0.06 | 1.271 | 0.617 | 84.41 | 8.2 |
| 14.0 | 1.30 | 1.44 | 1.19 | -0.03 | -0.01 | -0.01 | 1.40 | 1.46 | 1.54 | 0.02 | -0.03 | -0.02 | 1.279 | 0.573 | 81.26 | 7.4 |
| 14.5 | 1.49 | 1.59 | 1.26 | -0.07 | -0.01 | 0.05 | 1.43 | 1.46 | 1.47 | 0.00 | -0.02 | 0.00 | 1.323 | 0.550 | 80.88 | 7.2 |
| 15.0 | 1.68 | 1.95 | 1.47 | -0.08 | -0.05 | 0.06 | 1.73 | 1.88 | 1.62 | -0.04 | -0.07 | 0.06 | 1.438 | 0.606 | 92.10 | 8.9 |
| 15.5 | 0.74 | 0.74 | 1.15 | 0.09 | 0.18 | 0.11 | 1.98 | 2.15 | 1.72 | -0.03 | -0.09 | 0.02 | 1.228 | 0.794 | 124.68 | 12.4 |
| 16.0 | 1.07 | 0.98 | 1.22 | 0.03 | 0.08 | 0.02 | 1.51 | 1.48 | 1.52 | -0.02 | 0.06 | 0.01 | 1.214 | 0.620 | 100.55 | 8.2 |
| 16.5 | 1.17 | 1.15 | 1.23 | 0.03 | 0.01 | 0.03 | 1.58 | 1.55 | 1.54 | 0.00 | 0.08 | -0.03 | 1.252 | 0.620 | 103.68 | 8.2 |
| 17.0 | 1.26 | 1.20 | 1.29 | -0.02 | -0.03 | 0.03 | 1.66 | 1.69 | 1.68 | -0.04 | 0.08 | 0.05 | 1.292 | 0.650 | 111.94 | 8.9 |
| 17.5 | 1.10 | 1.03 | 1.30 | 0.08 | 0.01 | 0.05 | 1.91 | 1.83 | 1.86 | -0.04 | 0.02 | 0.05 | 1.291 | 0.722 | 128.13 | 10.6 |
| 18.0 | 0.99 | 0.98 | 1.10 | 0.06 | -0.01 | 0.02 | 1.95 | 1.80 | 2.03 | 0.06 | 0.02 | 0.06 | 1.266 | 0.761 | 138.87 | 11.4 |
| 18.5 | 0.70 | 0.77 | 0.74 | -0.08 | -0.01 | -0.02 | 1.98 | 2.03 | 2.29 | 0.12 | 0.08 | 0.04 | 1.217 | 0.863 | 161.77 | 14.0 |
| 19.0 | 0.30 | 0.35 | 0.38 | -0.04 | -0.02 | -0.01 | 1.86 | 1.84 | 2.06 | -0.06 | 0.13 | -0.03 | 1.071 | 0.897 | 172.67 | 15.9 |
| 19.5 | 0.24 | 0.26 | 0.12 | 0.05 | -0.10 | -0.08 | 1.66 | 1.61 | 1.69 | -0.02 | 0.00 | 0.01 | 0.968 | 0.855 | 168.94 | 16.0 |
| 20.0 | 0.23 | 0.21 | 0.12 | 0.02 | -0.07 | -0.05 | 1.38 | 1.38 | 1.51 | 0.02 | -0.01 | 0.02 | 0.900 | 0.790 | 160.10 | 15.0 |
| 20.5 | 0.22 | 0.26 | 0.20 | -0.01 | -0.03 | -0.01 | 1.27 | 1.25 | 1.30 | 0.02 | 0.00 | -0.03 | 0.873 | 0.730 | 151.75 | 13.6 |
| 21.0 | 0.31 | 0.36 | 0.27 | 0.03 | 0.00 | 0.00 | 1.15 | 1.17 | 1.24 | -0.02 | 0.00 | -0.06 | 0.878 | 0.675 | 143.66 | 11.8 |
| 21.5 | 0.35 | 0.38 | 0.29 | -0.01 | -0.02 | 0.04 | 1.13 | 1.11 | 1.21 | 0.01 | 0.01 | -0.02 | 0.878 | 0.656 | 142.95 | 11.2 |
| 22.0 | 0.33 | 0.40 | 0.27 | 0.03 | 0.01 | -0.01 | 1.12 | 1.20 | 1.11 | 0.01 | -0.03 | -0.02 | 0.873 | 0.657 | 146.43 | 11.4 |
| 22.5 | 0.37 | 0.33 | 0.35 | 0.00 | -0.02 | 0.01 | 1.14 | 1.13 | 1.12 | 0.01 | 0.03 | -0.01 | 0.876 | 0.647 | 147.44 | 11.0 |
| 23.0 | 0.26 | 0.27 | 0.28 | 0.03 | -0.01 | 0.04 | 1.10 | 1.10 | 1.11 | 0.02 | 0.03 | -0.02 | 0.840 | 0.659 | 153.74 | 12.1 |
| 23.5 | 0.22 | 0.22 | 0.24 | 0.00 | -0.03 | 0.02 | 1.01 | 1.04 | 1.11 | 0.01 | 0.03 | 0.01 | 0.806 | 0.651 | 155.14 | 12.5 |
| 24.0 | 0.21 | 0.22 | 0.20 | 0.01 | -0.02 | 0.00 | 0.97 | 0.95 | 1.08 | 0.03 | 0.02 | 0.04 | 0.785 | 0.637 | 154.94 | 12.6 |
| 24.5 | 0.20 | 0.19 | 0.12 | -0.02 | -0.02 | -0.01 | 0.91 | 0.88 | 1.04 | 0.02 | 0.03 | 0.01 | 0.751 | 0.628 | 155.86 | 13.2 |
| 25.0 | 0.16 | 0.20 | 0.03 | -0.01 | -0.05 | -0.02 | 0.87 | 0.83 | 0.95 | 0.02 | 0.03 | 0.01 | 0.715 | 0.616 | 156.00 | 13.9 |

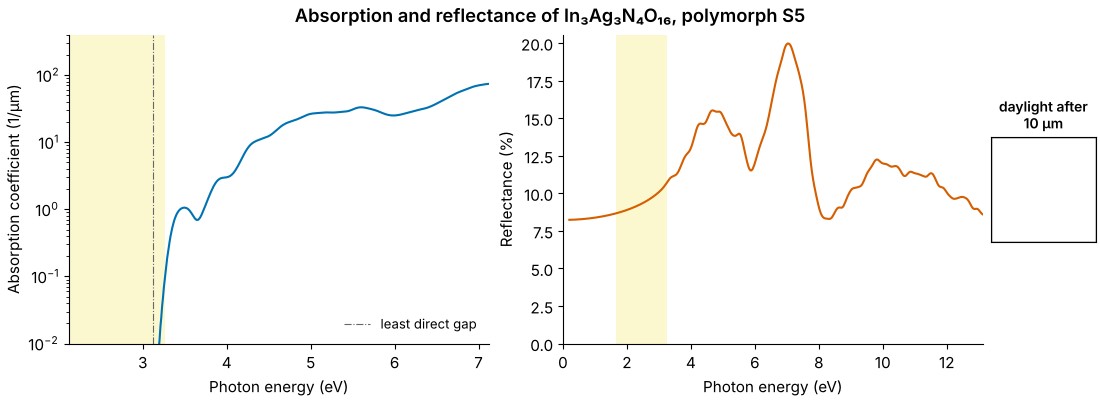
The absorption coefficient of the mean permittivity (left), and the reflectance face on as a mean over polarisations, smoothed by 0.05 eV (middle), moved up by 1.22 eV to HSE06's gap. Yellow marks the visible range. The square is the colour of daylight after 10 µm of the crystal, with no loss to reflection.

Daylight that has passed 10 µm of the crystal has the CIELAB coordinates L* 100, a* 0, b* 0, which is colourless. With no shift it has L* 45, a* 80, b* 76, which is red. Daylight and the eye are the CIE's standards, D65 and the observer of 1931. Excitons, which are left out, absorb below the gap, and so could colour it.

These are the most prominent peaks of the mean ε₂ between bands below 13 eV, after smoothing by 0.1 eV. The shares are those of the transitions within 0.25 eV of each, by the shells on which they start and end.

| Energy (eV) | ε₂ | Largest shares |
| --- | --- | --- |
| 5.54 | 2.19 | Ag d → O p 23%, Ag d → N p 17% and O p → O p 16% |
| 7.00 | 3.80 | O p → O p 32%, O p → N p 24% and Ag d → O p 10% |
| 9.84 | 2.29 | O p → O p 19%, O p → In s 12% and Ag d → O p 11% |

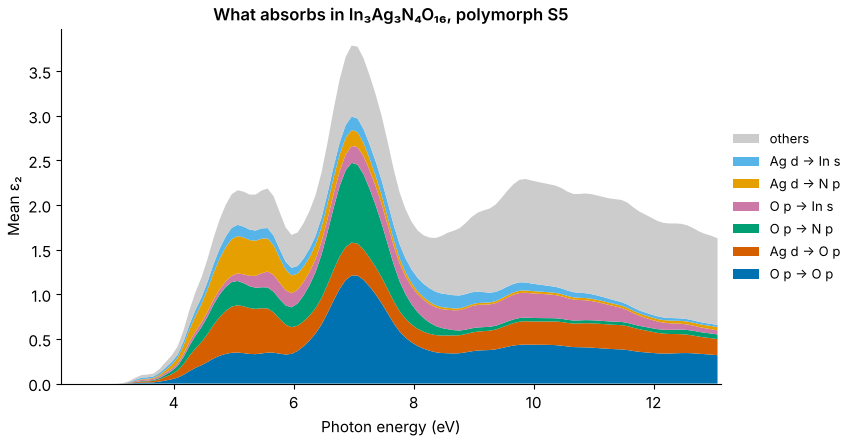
The mean ε₂, moved up by 1.22 eV to HSE06's gap, smoothed by 0.1 eV and split by the shells on which its transitions start and end. The shares are those at the coarser mesh's points, by the states' weights in the atoms' spheres.

#### Energy loss and films

A fast electron loses energy in proportion to −Im(1/ε), which peaks at a plasmon, where ε₁ passes through zero. A peak at which ε₁ stays far from zero comes from transitions between bands, and the main plasmon can lie above the range shown. Local fields, which are left out, move such peaks, and transitions above 30 eV count here only by their static part. The curve is highest near the end of its range, and isn't reliable there, since local fields can damp such a rise strongly and the calculated bands are running out.

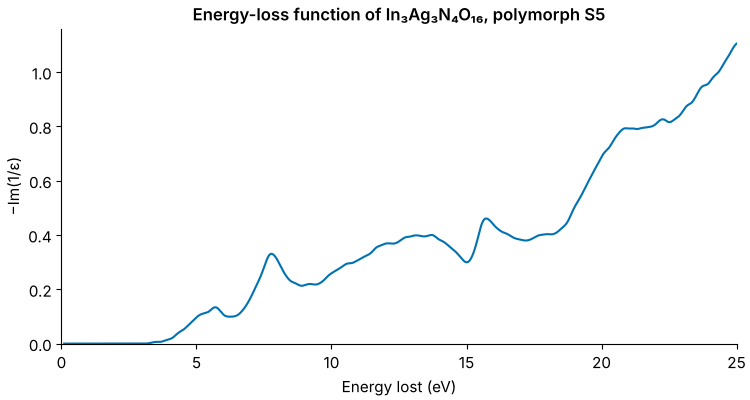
The loss function of the mean permittivity, as fast electrons would see it at small angles, moved up by 1.22 eV to HSE06's gap, smoothed by 0.1 eV.

| Peak (eV) | −Im(1/ε) | ε₁ there | ε₂ there |
| --- | --- | --- | --- |
| 7.78 | 0.33 | 1.36 | 2.06 |

A free-standing film of thickness d passes the share |(1 − r²) e^(iδ) / (1 − r² e^(2iδ))|² of the light, with r = (√ε − 1)/(√ε + 1) and δ = 2π √ε d/λ. The table gives it in %, for the mean permittivity.

| Wavelength (nm) | 50 nm | 200 nm | 1000 nm |
| --- | --- | --- | --- |
| 193 | 14.4 | 0.1 | 0.0 |
| 248 | 21.9 | 0.4 | 0.0 |
| 355 | 62.2 | 62.4 | 26.8 |
| 405 | 66.5 | 96.6 | 67.7 |
| 486 | 71.2 | 69.1 | 82.3 |
| 589 | 76.7 | 81.3 | 77.8 |
| 656 | 79.8 | 94.2 | 73.4 |
| 1064 | 90.5 | 78.0 | 72.6 |
| 1550 | 95.1 | 71.8 | 76.8 |
| 2500 | 98.0 | 80.4 | 72.4 |

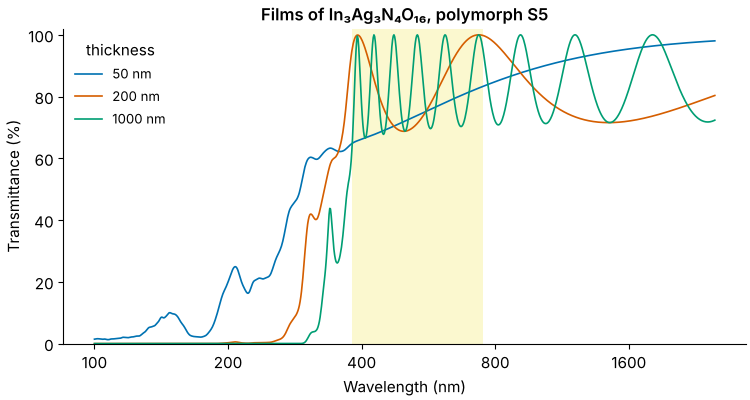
The transmittance of free-standing films of fine grains, with their interference fringes, moved up by 1.22 eV to HSE06's gap. Yellow marks the visible range.

#### Refractive index

Under the gap the principal indices are the roots of the tensor's eigenvalues, and the birefringence is the greatest less the least. The lattice's part, which lowers the index in the infrared, is left out.

| Wavelength (nm) | Least | Middle | Greatest | Mean | Birefringence |
| --- | --- | --- | --- | --- | --- |
| 486 | 1.838 | 1.878 | 1.940 | 1.885 | 0.102 |
| 589 | 1.809 | 1.849 | 1.908 | 1.855 | 0.098 |
| 656 | 1.799 | 1.838 | 1.896 | 1.844 | 0.097 |
| 1064 | 1.775 | 1.813 | 1.868 | 1.819 | 0.093 |
| 1550 | 1.768 | 1.805 | 1.860 | 1.811 | 0.092 |
| 2500 | 1.764 | 1.801 | 1.856 | 1.807 | 0.091 |
| 5000 | 1.763 | 1.799 | 1.854 | 1.805 | 0.091 |

The Abbe number is (n₅₈₉ − 1)/(n₄₈₆ − n₆₅₆) = 0.8553/0.04087 = 21. Infrared phonons and excitons, which are missing, would both lower it.

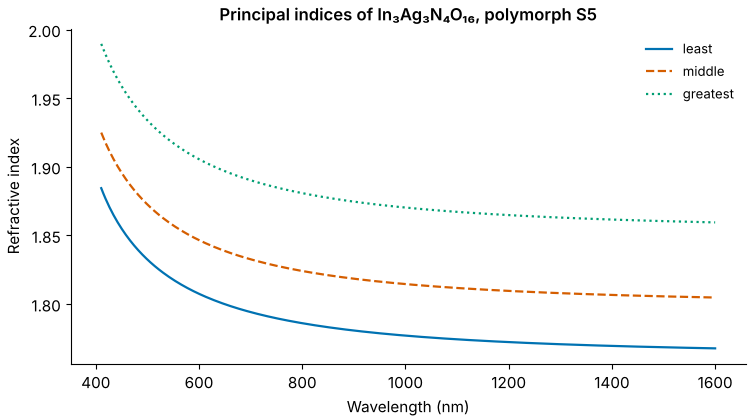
The three principal refractive indices where the crystal doesn't absorb by direct transitions, moved up by 1.22 eV to HSE06's gap. The lattice's part is left out.

Up to 2.34 eV the mean permittivity fits Sellmeier's form n² = 2.1389 + 1.1188 λ²/(λ² − 0.04949), with λ in µm, and misses by 7.1e-05 as a root mean square. From it come the group index, n − λ dn/dλ, and the dispersion of the group velocity, λ³/(2πc²) d²n/dλ². The lattice's part, which turns the dispersion negative in the infrared, is left out.

| Wavelength (nm) | Index | Group index | Dispersion (fs²/mm) |
| --- | --- | --- | --- |
| 589 | 1.856 | 1.973 | 440 |
| 656 | 1.845 | 1.934 | 359 |
| 1064 | 1.819 | 1.848 | 175 |
| 1550 | 1.811 | 1.825 | 112 |
| 2500 | 1.807 | 1.812 | 67 |

#### Excitons

The band structure's run gave the edges' curvatures along x, y and z, as inverse masses in units of the free electron's: 0.199, 0.294, 0.262 for holes and 2.415, 2.436, 0.714 for electrons. Their means are 0.252 and 1.855, so the reduced mass is μ = 1/(0.252 + 1.855) = 0.475. With the electronic permittivity ε = 3.26, the hydrogen model binds an exciton by 13.606 eV × μ/ε² = 609 meV, at a radius of 0.529 Å × ε/μ = 3.6 Å. That radius is under 8 Å, the least at which the model is trusted here, so the number only says that the exciton is tightly bound.

#### As a solar absorber

A film of thickness d with a mirror behind it absorbs the share 1 − exp(−2αd) of each energy in the standard spectrum AM1.5G (ASTM G173, 1000 W/m²), which gives its short-circuit current J. Its dark current is taken as the emission of a perfect absorber with its gap of 3.1201 eV, without spin–orbit coupling, at 300 K: J₀ = 2πq (kT)³ (x² + 2x + 2) exp(−x)/(h³c²) = 1.56e-46 mA/cm², with q the electron's charge and x the gap over kT. So a weak edge lowers the current, and isn't allowed to raise the open-circuit voltage, V = kT ln(J/J₀ + 1)/q. The efficiency is the greatest power on the diode's curve, J × V × the fill factor, over the sunlight's. All the sunlight above the gap would give 1.3 mA/cm² and 3.3%, which is Shockley and Queisser's limit. Defects, reflection and transport are left out.

| Thickness (nm) | J (mA/cm²) | Share of the light above the gap (%) | V (V) | Fill factor | Efficiency (%) |
| --- | --- | --- | --- | --- | --- |
| 50 | 0.08 | 6 | 2.661 | 0.946 | 0.2 |
| 100 | 0.15 | 12 | 2.677 | 0.946 | 0.4 |
| 200 | 0.27 | 21 | 2.692 | 0.946 | 0.7 |
| 500 | 0.50 | 39 | 2.709 | 0.946 | 1.3 |
| 1000 | 0.70 | 55 | 2.717 | 0.947 | 1.8 |
| 2000 | 0.84 | 66 | 2.722 | 0.947 | 2.2 |
| 5000 | 0.94 | 74 | 2.725 | 0.947 | 2.4 |

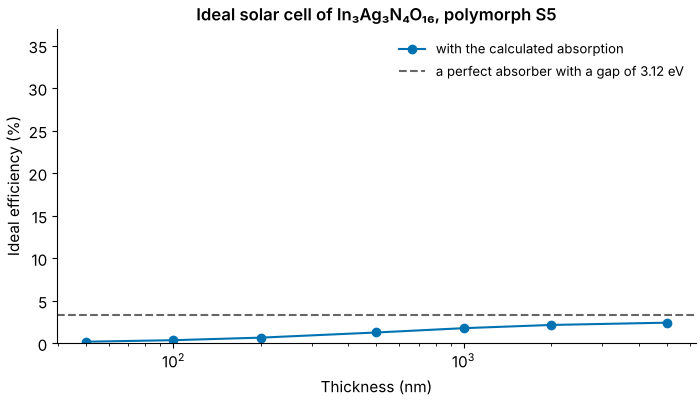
An ideal solar cell's efficiency against the film's thickness, with two passes of the light and a perfect absorber's dark current.

#### Error bars

Each value was found again from the coarser mesh's spectrum, and with the gap raised by its own error bar. Its error bar is the root of the sum of the two changes' squares. That covers the sampling of the Brillouin zone alone. The last column has each value with r²SCAN+rVV10's own gap, and so shows how much it hangs on the functional. Neither covers excitons, local fields or the lattice's motion.

|  | Finer mesh | Coarser mesh | Gap raised by its error bar | ± | With no shift |
| --- | --- | --- | --- | --- | --- |
| Mean electronic permittivity after the shift | 3.258 | 3.257 | 3.255 | 0.003 | 3.636 |
| Least principal permittivity | 3.105 | 3.103 | 3.102 | 0.003 | 3.449 |
| Greatest principal permittivity | 3.433 | 3.437 | 3.430 | 0.005 | 3.852 |
| Mean index at 589 nm | 1.8553 | 1.8550 | 1.8541 | 0.0012 | – |
| Birefringence at 589 nm without local fields | 0.0984 | 0.1001 | 0.0982 | 0.0017 | – |
| Abbe number | 20.9 | 21.1 | 21.1 | 0.2 | – |
| Energy at which absorption first reaches 1 per µm (eV) | 3.445 | 3.524 | 3.456 | 0.079 | 2.568 |
| Absorption 0.5 eV above the least direct gap (1/µm) | 0.73 | 1.37 | 0.74 | 0.64 | 0.48 |
| Absorption 1 eV above the least direct gap (1/µm) | 4.12 | 5.35 | 4.15 | 1.23 | 2.86 |
| Ideal solar efficiency of a 500 nm film (%) | 1.28 | 0.94 | 1.24 | 0.34 | 11.64 |
| Ideal solar efficiency of a 2 µm film (%) | 2.17 | 1.41 | 2.11 | 0.76 | 17.73 |
| Solar limit of a perfect absorber with the same gap (%) | 3.29 | 3.29 | 3.22 | 0.07 | 24.92 |
| Reflectance at 589 nm (%) | 8.97 | 8.97 | 8.96 | 0.02 | 11.67 |

The error bar of HSE06's gaps is the 0.0122 eV between its two meshes, and covers the mesh alone.

#### Limits

The shift rests on HSE06. Another hybrid can give another gap, which the error bars don't cover.

The exciton's radius is too small for the hydrogen model, so its binding is only a rough size.

Local fields differ between the axes, so they can change the birefringence by far more than its error bar here. A self-consistent response to a field includes them, and this spectrum doesn't.

Gaussians at a few k-points give the absorption just above the edge as separate bumps, and what they spill under the least direct gap is cut from ε₂ but kept in ε₁. So the onset and any thin film's efficiency are rough.

```

mean index at 589 nm: 1.913, not 1.855 (3% more)
local fields are still left out, and the other values, tables and pictures keep the first bands
wall time: 754 s on 16 CPU cores (AMD EPYC)
```

Further known sources of error: the limited number of empty bands.

## Carrier masses of In3Ag3N4O16 (S5)

The bands are VASP's, in r²SCAN, with a Hubbard U where the polymorph has one.

The values are those of state S5, which stands for the polymorph.

### The bands

The cell, in Å, is the one relaxed in r²SCAN+rVV10, with 52 atoms. Tensors below are in its Cartesian frame, directions in square brackets are the nearest short multiples of its vectors, within 8°, and k-points are fractions of its reciprocal vectors.

```
    6.0112     0.0029     0.0036
    0.2886    10.3527    -0.0128
    2.5009     4.9839    10.6056
```

The density was found in r²SCAN without spin–orbit coupling, in VASP, with plane waves to 500 eV on a 5×3×3 mesh. rVV10, which serves the forces, is left out.

VASP printed these iterations, with the energy, its change and the residuals:

```
       N       E                     dE             d eps       ncg     rms          rms(c)
DAV:   1    -0.551963248119E+03   -0.55196E+03   -0.96219E+00 18096   0.222E+01    0.374E+00
DAV:   2    -0.551981254569E+03   -0.18006E-01   -0.14078E+00 23736   0.902E+00    0.303E+00
DAV:   3    -0.551995181474E+03   -0.13927E-01   -0.27892E-01 23872   0.361E+00    0.202E+00
DAV:   4    -0.552001746705E+03   -0.65652E-02   -0.67829E-02 23008   0.242E+00    0.690E-01
DAV:   5    -0.552000778619E+03    0.96809E-03   -0.14873E-02 21912   0.103E+00    0.186E-01
DAV:   6    -0.552000958396E+03   -0.17978E-03   -0.52534E-03 21440   0.533E-01    0.129E-01
DAV:   7    -0.552001073732E+03   -0.11534E-03   -0.13327E-03 16688   0.333E-01    0.802E-02
DAV:   8    -0.552001073488E+03    0.24428E-06   -0.22235E-04 10216   0.199E-01    0.199E-02
DAV:   9    -0.552001090984E+03   -0.17497E-04   -0.94647E-05  9608   0.147E-01    0.629E-03
DAV:  10    -0.552001097879E+03   -0.68943E-05   -0.58172E-05  9568   0.129E-01
   1 F= -.55200110E+03 E0= -.55200110E+03  d E =-.285597E-75
```

Transport needs the bands' slopes within a few kT of each edge, which a uniform mesh smooths over where a valley is narrow. So the levels were found on an 8×6×4 mesh, and its spacing was then halved, up to three times, wherever a band bends sharply near an edge. That gave 170 distinct k-points, 100 of them on the uniform mesh. 23 valence and 7 conduction bands come within 1.2 eV of the edges, and BoltzTraP2 fitted each by a Fourier series that reaches 104 Å in real space. The density, the levels and the fit took 17975 s on 16 CPUs (AMD EPYC).

These are the levels in eV that VASP returned at the 160 k-points that come nearest to either edge, with the nearest first. V1 is the highest valence level and C1 the lowest conduction level.

| k | V3 | V2 | V1 | C1 | C2 | C3 |
| --- | --- | --- | --- | --- | --- | --- |
| (0, 0, 0) | 2.3566 | 2.5020 | 2.6758 | 4.6202 | 5.3138 | 5.4330 |
| (0.062, 0, 0) | 2.3606 | 2.4979 | 2.6732 | 4.6586 | 5.3146 | 5.4403 |
| (0, 0.083, 0) | 2.3590 | 2.5045 | 2.6722 | 4.6451 | 5.3123 | 5.4340 |
| (0.062, 0.083, 0) | 2.3654 | 2.4980 | 2.6716 | 4.6830 | 5.3116 | 5.4425 |
| (0, 0.083, 0.125) | 2.3632 | 2.5027 | 2.6709 | 4.6502 | 5.3130 | 5.4339 |
| (0, 0, 0.125) | 2.3545 | 2.5120 | 2.6703 | 4.6339 | 5.3128 | 5.4330 |
| (0.062, 0, −0.125) | 2.3679 | 2.5035 | 2.6691 | 4.6740 | 5.3127 | 5.4411 |
| (0.062, 0.083, 0.125) | 2.3530 | 2.5015 | 2.6688 | 4.6861 | 5.3131 | 5.4414 |
| (0.062, −0.083, 0) | 2.3614 | 2.5026 | 2.6677 | 4.6825 | 5.3148 | 5.4401 |
| (0.062, −0.083, −0.125) | 2.3748 | 2.4957 | 2.6677 | 4.6895 | 5.3142 | 5.4412 |
| (0.125, 0.083, 0) | 2.3681 | 2.4852 | 2.6663 | 4.7897 | 5.3119 | 5.4645 |
| (0.125, 0, 0) | 2.3632 | 2.4864 | 2.6662 | 4.7664 | 5.3165 | 5.4611 |
| (0.062, 0, 0.125) | 2.3414 | 2.5120 | 2.6662 | 4.6701 | 5.3144 | 5.4395 |
| (0, 0.167, 0.125) | 2.3792 | 2.4983 | 2.6648 | 4.7134 | 5.3105 | 5.4363 |
| (0.062, 0.167, 0.125) | 2.3703 | 2.4953 | 2.6643 | 4.7478 | 5.3095 | 5.4446 |
| (0.062, 0.083, −0.125) | 2.3642 | 2.5148 | 2.6637 | 4.7048 | 5.3088 | 5.4430 |
| (0.125, 0, −0.125) | 2.3758 | 2.4876 | 2.6636 | 4.7827 | 5.3131 | 5.4629 |
| (0.062, 0.167, 0) | 2.3710 | 2.5034 | 2.6634 | 4.7523 | 5.3065 | 5.4460 |
| (0, 0.083, −0.125) | 2.3553 | 2.5235 | 2.6629 | 4.6658 | 5.3101 | 5.4338 |
| (0, 0.167, 0) | 2.3724 | 2.5107 | 2.6624 | 4.7165 | 5.3084 | 5.4361 |
| (0.125, 0.083, 0.125) | 2.3461 | 2.4934 | 2.6617 | 4.7910 | 5.3147 | 5.4623 |
| (0.125, −0.083, −0.125) | 2.3821 | 2.4811 | 2.6606 | 4.7958 | 5.3165 | 5.4624 |
| (0.062, −0.167, −0.125) | 2.3879 | 2.4936 | 2.6603 | 4.7505 | 5.3134 | 5.4431 |
| (0.125, 0.167, 0) | 2.3713 | 2.4900 | 2.6598 | 4.8535 | 5.3059 | 5.4696 |
| (0.125, −0.083, 0) | 2.3656 | 2.4922 | 2.6594 | 4.7870 | 5.3191 | 5.4597 |
| (0, 0.083, 0.25) | 2.3612 | 2.5198 | 2.6592 | 4.6782 | 5.3118 | 5.4334 |
| (0, 0.167, 0.25) | 2.3791 | 2.5057 | 2.6576 | 4.7342 | 5.3107 | 5.4347 |
| (0.125, 0, 0.125) | 2.3390 | 2.5039 | 2.6576 | 4.7754 | 5.3177 | 5.4591 |
| (0.062, −0.083, 0.125) | 2.3516 | 2.5234 | 2.6571 | 4.7013 | 5.3131 | 5.4391 |
| (0.062, −0.083, −0.25) | 2.3752 | 2.5095 | 2.6571 | 4.7183 | 5.3122 | 5.4417 |
| (0.188, 0, 0) | 2.3602 | 2.4706 | 2.6569 | 4.9229 | 5.3205 | 5.4903 |
| (0.062, −0.167, 0) | 2.3781 | 2.5096 | 2.6567 | 4.7518 | 5.3126 | 5.4411 |
| (0.062, 0.167, 0.25) | 2.3637 | 2.5078 | 2.6558 | 4.7670 | 5.3105 | 5.4416 |
| (0.062, 0.083, 0.25) | 2.3458 | 2.5217 | 2.6557 | 4.7125 | 5.3124 | 5.4402 |
| (0.062, 0.25, 0.125) | 2.3879 | 2.4950 | 2.6545 | 4.8478 | 5.3047 | 5.4472 |
| (0, 0, 0.25) | 2.3515 | 2.5355 | 2.6544 | 4.6668 | 5.3108 | 5.4330 |
| (0.062, 0, −0.25) | 2.3631 | 2.5260 | 2.6543 | 4.7070 | 5.3103 | 5.4415 |
| (0.062, −0.167, −0.25) | 2.3919 | 2.4957 | 2.6541 | 4.7723 | 5.3122 | 5.4432 |
| (0, 0.25, 0.125) | 2.3980 | 2.4996 | 2.6540 | 4.8164 | 5.3065 | 5.4379 |
| (0.062, 0.167, −0.125) | 2.3657 | 2.5267 | 2.6525 | 4.7776 | 5.3038 | 5.4453 |
| (0.188, 0.083, 0.125) | 2.3378 | 2.4812 | 2.6517 | 4.9451 | 5.3187 | 5.4921 |
| (0, 0.25, 0.25) | 2.3993 | 2.4965 | 2.6509 | 4.8291 | 5.3081 | 5.4353 |
| (0, 0.167, −0.125) | 2.3688 | 2.5338 | 2.6504 | 4.7416 | 5.3059 | 5.4348 |
| (0.125, 0, −0.25) | 2.3718 | 2.5089 | 2.6498 | 4.8144 | 5.3099 | 5.4637 |
| (0.188, −0.083, 0) | 2.3669 | 2.4754 | 2.6498 | 4.9373 | 5.3270 | 5.4876 |
| (0.062, 0, 0.25) | 2.3408 | 2.5366 | 2.6491 | 4.7017 | 5.3125 | 5.4393 |
| (0, 0.25, 0) | 2.3927 | 2.5177 | 2.6490 | 4.8258 | 5.3038 | 5.4366 |
| (0.125, 0.167, 0.25) | 2.3466 | 2.5033 | 2.6488 | 4.8657 | 5.3121 | 5.4628 |
| (0.125, −0.167, 0) | 2.3818 | 2.4992 | 2.6481 | 4.8491 | 5.3201 | 5.4592 |
| (0.25, 0, 0) | 2.3540 | 2.4541 | 2.6475 | 5.0939 | 5.3314 | 5.5144 |
| (0.125, −0.167, −0.25) | 2.4007 | 2.4776 | 2.6470 | 4.8721 | 5.3144 | 5.4663 |
| (0.188, 0, 0.125) | 2.3400 | 2.4896 | 2.6469 | 4.9291 | 5.3244 | 5.4869 |
| (0.062, −0.25, −0.25) | 2.4090 | 2.4881 | 2.6468 | 4.8633 | 5.3108 | 5.4447 |
| (0.25, 0.167, 0) | 2.3541 | 2.4603 | 2.6455 | 5.1612 | 5.3109 | 5.5299 |
| (0.062, 0.083, −0.25) | 2.3578 | 2.5418 | 2.6455 | 4.7386 | 5.3070 | 5.4426 |
| (0, 0.083, −0.25) | 2.3539 | 2.5495 | 2.6439 | 4.7003 | 5.3082 | 5.4334 |
| (0.062, −0.167, 0.125) | 2.3733 | 2.5320 | 2.6439 | 4.7755 | 5.3104 | 5.4389 |
| (0.062, −0.25, 0) | 2.3991 | 2.5158 | 2.6433 | 4.8579 | 5.3098 | 5.4399 |
| (0, 0.167, 0.375) | 2.3744 | 2.5285 | 2.6425 | 4.7667 | 5.3095 | 5.4328 |
| (0, 0.333, 0.25) | 2.4161 | 2.4942 | 2.6412 | 4.9507 | 5.3052 | 5.4292 |
| (0, 0.25, 0.375) | 2.3946 | 2.5116 | 2.6408 | 4.8564 | 5.3079 | 5.4310 |
| (0.062, 0.167, 0.375) | 2.3590 | 2.5329 | 2.6396 | 4.7987 | 5.3095 | 5.4394 |
| (0, 0.083, 0.375) | 2.3573 | 2.5470 | 2.6394 | 4.7127 | 5.3101 | 5.4331 |
| (0.125, 0, 0.25) | 2.3354 | 2.5293 | 2.6393 | 4.8046 | 5.3160 | 5.4586 |
| (0.062, 0.25, 0.375) | 2.3783 | 2.5167 | 2.6390 | 4.8859 | 5.3078 | 5.4364 |
| (0.062, 0.25, −0.125) | 2.3777 | 2.5358 | 2.6385 | 4.8827 | 5.2992 | 5.4453 |
| (0.062, −0.083, 0.25) | 2.3521 | 2.5485 | 2.6373 | 4.7350 | 5.3109 | 5.4390 |
| (0.25, 0, −0.25) | 2.3769 | 2.4628 | 2.6364 | 5.1361 | 5.3115 | 5.5195 |
| (0, 0.25, −0.125) | 2.3890 | 2.5399 | 2.6364 | 4.8516 | 5.3018 | 5.4330 |
| (0.125, 0.333, 0.25) | 2.3864 | 2.4875 | 2.6361 | 5.0568 | 5.3087 | 5.4576 |
| (0, 0.333, 0) | 2.4118 | 2.5228 | 2.6358 | 4.9579 | 5.3005 | 5.4286 |
| (0.125, 0.333, 0) | 2.3824 | 2.5075 | 2.6355 | 5.0595 | 5.2984 | 5.4748 |
| (0.062, 0.083, 0.375) | 2.3451 | 2.5499 | 2.6348 | 4.7467 | 5.3105 | 5.4399 |
| (0.375, 0, 0) | 2.3543 | 2.4313 | 2.6337 | 5.2657 | 5.4282 | 5.5332 |
| (0.062, 0.167, −0.25) | 2.3615 | 2.5539 | 2.6327 | 4.8086 | 5.3033 | 5.4430 |
| (0.375, 0.167, 0) | 2.3393 | 2.4426 | 2.6317 | 5.2774 | 5.4173 | 5.5501 |
| (0.25, −0.167, 0) | 2.3847 | 2.4583 | 2.6314 | 5.1248 | 5.3636 | 5.5082 |
| (0.062, 0, −0.375) | 2.3556 | 2.5553 | 2.6313 | 4.7383 | 5.3091 | 5.4415 |
| (0.125, 0.167, −0.25) | 2.3556 | 2.5413 | 2.6311 | 4.9063 | 5.3021 | 5.4667 |
| (0.125, −0.333, −0.25) | 2.4161 | 2.4810 | 2.6310 | 5.0531 | 5.3187 | 5.4658 |
| (0, 0, 0.375) | 2.3489 | 2.5640 | 2.6310 | 4.6997 | 5.3095 | 5.4333 |
| (0, 0.167, −0.25) | 2.3675 | 2.5584 | 2.6307 | 4.7739 | 5.3051 | 5.4331 |
| (0.25, −0.167, −0.25) | 2.4035 | 2.4300 | 2.6301 | 5.1559 | 5.3318 | 5.5237 |
| (0.5, 0, 0) | 2.3612 | 2.4248 | 2.6290 | 5.2790 | 5.4566 | 5.5609 |
| (0.25, 0.333, 0) | 2.3496 | 2.4789 | 2.6280 | 5.2437 | 5.3391 | 5.5570 |
| (0, 0.333, 0.5) | 2.4079 | 2.5166 | 2.6268 | 4.9934 | 5.3059 | 5.4166 |
| (0.25, 0.167, 0.25) | 2.3188 | 2.4842 | 2.6266 | 5.1658 | 5.3331 | 5.5174 |
| (0.125, −0.333, 0) | 2.4136 | 2.5080 | 2.6254 | 5.0556 | 5.3286 | 5.4452 |
| (0, 0.5, 0.5) | 2.4269 | 2.4957 | 2.6253 | 5.1586 | 5.3114 | 5.3667 |
| (0.062, 0, 0.375) | 2.3433 | 2.5644 | 2.6250 | 4.7349 | 5.3105 | 5.4399 |
| (0.062, −0.167, 0.25) | 2.3726 | 2.5532 | 2.6247 | 4.8077 | 5.3085 | 5.4383 |
| (0.25, 0.167, −0.25) | 2.3509 | 2.5013 | 2.6244 | 5.1970 | 5.3039 | 5.5285 |
| (0, 0.5, 0.25) | 2.4278 | 2.5116 | 2.6240 | 5.1537 | 5.3146 | 5.3645 |
| (0.5, 0.167, 0) | 2.3588 | 2.4308 | 2.6237 | 5.2720 | 5.4589 | 5.5710 |
| (0.375, 0, −0.25) | 2.3711 | 2.4369 | 2.6235 | 5.2819 | 5.4104 | 5.5387 |
| (0, 0.167, 0.5) | 2.3698 | 2.5567 | 2.6234 | 4.7915 | 5.3079 | 5.4318 |
| (0.375, −0.167, 0) | 2.3840 | 2.4249 | 2.6230 | 5.2492 | 5.4606 | 5.5467 |
| (0, 0.5, 0) | 2.4310 | 2.5247 | 2.6229 | 5.1513 | 5.3144 | 5.3619 |
| (0.375, 0.333, 0) | 2.3278 | 2.4581 | 2.6206 | 5.2668 | 5.4391 | 5.5825 |
| (0.062, 0.083, −0.375) | 2.3516 | 2.5703 | 2.6205 | 4.7647 | 5.3072 | 5.4416 |
| (0, 0.25, −0.25) | 2.3871 | 2.5577 | 2.6202 | 4.8785 | 5.3024 | 5.4294 |
| (0, 0.083, −0.375) | 2.3530 | 2.5754 | 2.6197 | 4.7282 | 5.3080 | 5.4332 |
| (0.125, 0.5, 0) | 2.4104 | 2.5134 | 2.6192 | 5.1929 | 5.3474 | 5.4210 |
| (0.125, 0.5, 0.25) | 2.4164 | 2.4862 | 2.6189 | 5.2064 | 5.3515 | 5.4054 |
| (0.25, 0.333, 0.25) | 2.3491 | 2.4705 | 2.6188 | 5.2447 | 5.3712 | 5.5237 |
| (0.125, 0.333, 0.5) | 2.3705 | 2.5244 | 2.6183 | 5.0936 | 5.3108 | 5.4430 |
| (0.125, −0.333, 0.5) | 2.4198 | 2.4813 | 2.6177 | 5.0957 | 5.3120 | 5.4601 |
| (0.25, 0, 0.25) | 2.3492 | 2.4953 | 2.6177 | 5.1160 | 5.3424 | 5.5089 |
| (0.125, 0.5, 0.5) | 2.4021 | 2.4910 | 2.6175 | 5.2148 | 5.3386 | 5.4105 |
| (0, 0.333, −0.25) | 2.4063 | 2.5459 | 2.6170 | 5.0000 | 5.3019 | 5.4167 |
| (0.125, −0.167, 0.25) | 2.3773 | 2.5373 | 2.6170 | 4.9012 | 5.3152 | 5.4571 |
| (0.062, −0.25, 0.25) | 2.3947 | 2.5468 | 2.6170 | 4.9105 | 5.3066 | 5.4348 |
| (0.125, 0.5, −0.25) | 2.4013 | 2.5174 | 2.6167 | 5.1969 | 5.3443 | 5.4148 |
| (0, 0.083, 0.5) | 2.3539 | 2.5754 | 2.6167 | 4.7333 | 5.3088 | 5.4330 |
| (0.25, −0.333, −0.25) | 2.3827 | 2.4600 | 2.6166 | 5.2201 | 5.3786 | 5.5268 |
| (0.25, −0.333, 0) | 2.3897 | 2.4724 | 2.6165 | 5.2008 | 5.4262 | 5.4987 |
| (0.375, 0.167, −0.25) | 2.3533 | 2.4668 | 2.6165 | 5.2799 | 5.4181 | 5.5616 |
| (0.375, −0.167, −0.25) | 2.3747 | 2.4239 | 2.6165 | 5.2701 | 5.4406 | 5.5318 |
| (0.125, −0.167, 0.5) | 2.3880 | 2.5223 | 2.6164 | 4.9236 | 5.3103 | 5.4639 |
| (0.062, −0.083, 0.5) | 2.3608 | 2.5650 | 2.6161 | 4.7705 | 5.3095 | 5.4408 |
| (0.5, 0.333, 0) | 2.3345 | 2.4486 | 2.6154 | 5.2609 | 5.4625 | 5.5889 |
| (0.25, 0.5, 0) | 2.3608 | 2.4869 | 2.6148 | 5.2401 | 5.4235 | 5.5455 |
| (0.062, −0.083, 0.375) | 2.3550 | 2.5711 | 2.6144 | 4.7637 | 5.3096 | 5.4399 |
| (0.375, −0.333, 0) | 2.3592 | 2.4503 | 2.6135 | 5.2469 | 5.4712 | 5.5796 |
| (0, 0.167, −0.375) | 2.3674 | 2.5736 | 2.6133 | 4.7945 | 5.3061 | 5.4320 |
| (0.375, 0.5, 0) | 2.3218 | 2.4656 | 2.6129 | 5.2539 | 5.4610 | 5.5977 |
| (0.5, 0.5, 0) | 2.3096 | 2.4585 | 2.6125 | 5.2564 | 5.4640 | 5.5974 |
| (0.5, 0, 0.25) | 2.3741 | 2.4400 | 2.6122 | 5.2809 | 5.4594 | 5.5658 |
| (0.125, 0.333, −0.25) | 2.3743 | 2.5481 | 2.6117 | 5.0939 | 5.3021 | 5.4564 |
| (0, 0, 0.5) | 2.3477 | 2.5850 | 2.6115 | 4.7133 | 5.3092 | 5.4333 |
| (0.125, −0.333, 0.25) | 2.4157 | 2.5082 | 2.6114 | 5.0970 | 5.3214 | 5.4449 |
| (0.062, −0.167, 0.375) | 2.3745 | 2.5622 | 2.6113 | 4.8293 | 5.3082 | 5.4391 |
| (0.125, 0.167, 0.5) | 2.3433 | 2.5597 | 2.6103 | 4.9191 | 5.3082 | 5.4603 |
| (0.375, 0.167, 0.25) | 2.3368 | 2.4632 | 2.6099 | 5.2759 | 5.4532 | 5.5289 |
| (0.062, 0, 0.5) | 2.3483 | 2.5801 | 2.6094 | 4.7499 | 5.3094 | 5.4409 |
| (0.25, 0.333, −0.25) | 2.3252 | 2.5196 | 2.6081 | 5.2522 | 5.3546 | 5.5284 |
| (0.5, 0.167, 0.25) | 2.3546 | 2.4420 | 2.6081 | 5.2796 | 5.4679 | 5.5542 |
| (0.25, 0.5, −0.25) | 2.3492 | 2.5008 | 2.6079 | 5.2504 | 5.4246 | 5.5053 |
| (0.375, 0, 0.25) | 2.3715 | 2.4587 | 2.6076 | 5.2632 | 5.4516 | 5.5430 |
| (0.5, 0.167, −0.25) | 2.3720 | 2.4476 | 2.6071 | 5.2714 | 5.4620 | 5.5856 |
| (0.25, 0.5, 0.25) | 2.3755 | 2.4606 | 2.6062 | 5.2513 | 5.4522 | 5.4968 |
| (0.375, 0.333, −0.25) | 2.3182 | 2.4861 | 2.6056 | 5.2686 | 5.4485 | 5.5741 |
| (0.125, 0, 0.5) | 2.3513 | 2.5650 | 2.6054 | 4.8523 | 5.3102 | 5.4621 |
| (0.375, −0.333, −0.25) | 2.3472 | 2.4487 | 2.6054 | 5.2629 | 5.4699 | 5.5423 |
| (0.25, −0.167, 0.25) | 2.3938 | 2.4811 | 2.6044 | 5.1560 | 5.3657 | 5.5056 |
| (0.375, 0.333, 0.25) | 2.3328 | 2.4568 | 2.6039 | 5.2723 | 5.4703 | 5.5451 |
| (0.25, −0.167, 0.5) | 2.4038 | 2.4630 | 2.6024 | 5.1882 | 5.3305 | 5.5196 |
| (0.375, 0.5, −0.25) | 2.3094 | 2.4778 | 2.6018 | 5.2625 | 5.4708 | 5.5592 |
| (0.25, −0.333, 0.25) | 2.4085 | 2.4540 | 2.6012 | 5.2226 | 5.4214 | 5.4967 |
| (0.375, −0.167, 0.25) | 2.4036 | 2.4365 | 2.6008 | 5.2522 | 5.4693 | 5.5662 |
| (0.25, −0.333, 0.5) | 2.4028 | 2.4419 | 2.6005 | 5.2460 | 5.3733 | 5.5275 |
| (0.25, 0.5, 0.5) | 2.3521 | 2.4772 | 2.6004 | 5.2641 | 5.4363 | 5.5158 |
| (0.5, 0.333, −0.25) | 2.3369 | 2.4606 | 2.6002 | 5.2633 | 5.4697 | 5.5885 |
| (0.5, 0.333, 0.25) | 2.3316 | 2.4493 | 2.5998 | 5.2705 | 5.4744 | 5.5609 |
| (0.25, 0.333, 0.5) | 2.3202 | 2.5112 | 2.5997 | 5.2560 | 5.3870 | 5.5121 |
| (0.25, 0, 0.5) | 2.3683 | 2.5140 | 2.5976 | 5.1568 | 5.3208 | 5.5193 |
| (0.375, 0.5, 0.25) | 2.3372 | 2.4516 | 2.5975 | 5.2617 | 5.4815 | 5.5634 |
| (0.5, 0.5, 0.25) | 2.3108 | 2.4599 | 2.5970 | 5.2634 | 5.4743 | 5.5753 |
| (0.375, −0.333, 0.25) | 2.3717 | 2.4438 | 2.5967 | 5.2534 | 5.4829 | 5.5665 |
| (0.25, 0.167, 0.5) | 2.3312 | 2.5332 | 2.5933 | 5.2007 | 5.3265 | 5.5234 |

BoltzTraP2 returned 2.6758 eV for the valence band's top and 4.6202 eV for the conduction band's bottom. Their difference is a gap of 1.944 eV, against 1.904 eV in the run that relaxed the cell, which had rVV10 and other settings. A semilocal gap is too narrow, and a hybrid functional widens it by mixing in exact exchange. In separate runs in our DFT code, the dielectric-dependent hybrid of r²SCAN made this state's gap 2.490 eV wider than r²SCAN did, so for transport the two sides were moved that much further apart. That matters only for carriers that heat excites across it, and leaves the masses as they are.

A series can swing between its points, so 28 further k-points beside the edges were calculated and kept out of the fit:

| k | V1 calculated | V1 fitted | C1 calculated | C1 fitted |
| --- | --- | --- | --- | --- |
| (−0.009, −0.002, 0.007) | 2.6757 | 2.6757 | 4.6211 | 4.6211 |
| (−0.007, −0.007, −0.039) | 2.6753 | 2.6753 | 4.6219 | 4.6219 |
| (0.024, −0.063, −0.024) | 2.6733 | 2.6732 | 4.6396 | 4.6396 |
| (0.044, −0.03, −0.102) | 2.6718 | 2.6719 | 4.6506 | 4.6506 |
| (−0.009, −0.002, 0.257) | 2.6533 | 2.6533 | 4.6704 | 4.6704 |
| (−0.007, −0.007, 0.211) | 2.6600 | 2.6599 | 4.6573 | 4.6573 |
| (0.024, −0.063, 0.226) | 2.6493 | 2.6492 | 4.6861 | 4.6861 |
| (0.044, −0.03, 0.148) | 2.6629 | 2.6629 | 4.6629 | 4.6630 |
| (−0.009, −0.002, −0.493) | 2.6116 | 2.6115 | 4.7140 | 4.7140 |
| (−0.007, −0.007, 0.461) | 2.6142 | 2.6137 | 4.7127 | 4.7128 |
| (0.024, −0.063, 0.476) | 2.6125 | 2.6129 | 4.7313 | 4.7315 |
| (0.044, −0.03, 0.398) | 2.6186 | 2.6183 | 4.7269 | 4.7271 |
| (−0.009, 0.164, 0.007) | 2.6626 | 2.6626 | 4.7139 | 4.7138 |
| (−0.007, 0.159, −0.039) | 2.6604 | 2.6603 | 4.7148 | 4.7147 |
| (0.024, 0.103, −0.024) | 2.6699 | 2.6699 | 4.6664 | 4.6665 |
| (0.044, 0.136, −0.102) | 2.6597 | 2.6597 | 4.7228 | 4.7230 |
| (−0.009, 0.164, 0.257) | 2.6569 | 2.6568 | 4.7350 | 4.7350 |
| (−0.007, 0.159, 0.211) | 2.6612 | 2.6612 | 4.7195 | 4.7195 |
| (0.024, 0.103, 0.226) | 2.6618 | 2.6618 | 4.6857 | 4.6857 |
| (0.044, 0.136, 0.148) | 2.6665 | 2.6664 | 4.7051 | 4.7052 |
| (0.116, −0.002, 0.007) | 2.6671 | 2.6671 | 4.7473 | 4.7475 |
| (0.119, −0.007, −0.039) | 2.6672 | 2.6672 | 4.7549 | 4.7549 |
| (0.149, −0.063, −0.024) | 2.6590 | 2.6590 | 4.8326 | 4.8322 |
| (0.169, −0.03, −0.102) | 2.6584 | 2.6585 | 4.8851 | 4.8874 |
| (0.116, 0.164, 0.007) | 2.6610 | 2.6610 | 4.8325 | 4.8320 |
| (0.119, 0.159, −0.039) | 2.6593 | 2.6594 | 4.8393 | 4.8391 |
| (0.149, 0.103, −0.024) | 2.6622 | 2.6622 | 4.8592 | 4.8610 |
| (0.169, 0.136, −0.102) | 2.6530 | 2.6532 | 4.9471 | 4.9544 |

Over all the bands, weighted by how near each level is to its edge, the root mean square miss is 0.3 meV. The series doesn't overshoot the calculated edges.

### Valleys and band edges

A valley is a minimum of a band's distance from the gap. Minima with a barrier of under 15 meV between them count as one valley, which is placed at a point of symmetry if it holds one, and its depth is that of its lowest point. These lie within 0.3 eV of their edge. Copies are those that symmetry makes, less any that are joined in that way, and more copies or bands hold more carriers at the same energy.

| Carriers | k | Depth (eV) | Copies | Bands |
| --- | --- | --- | --- | --- |
| holes | (0, 0, 0) | 0.000 | 1 | 1 |
| holes | (0, 0, 0.5) | 0.091 | 1 | 1 |
| holes | (0, 0.5, 0) | 0.245 | 1 | 1 |
| electrons | (0, 0, 0) | 0.000 | 1 | 1 |

The highest valence band is 0.10 eV wide among the calculated points, and the lowest conduction band 0.66 eV.

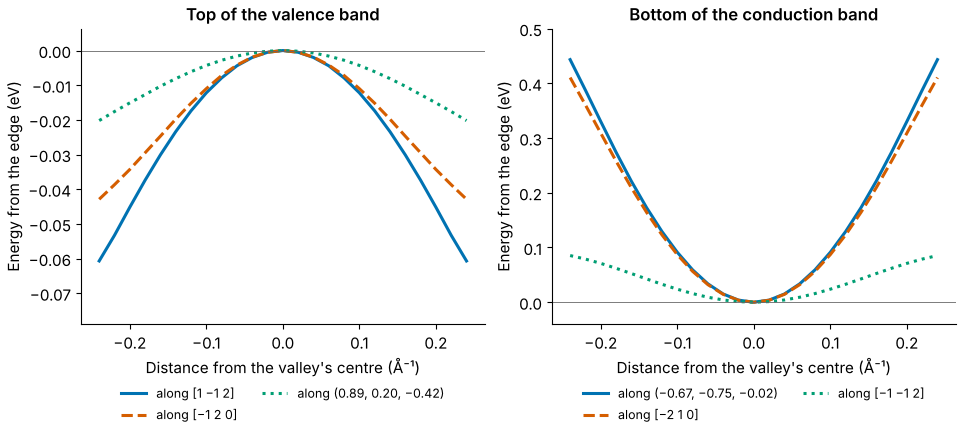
The interpolated bands of In3Ag3N4O16 (S5) near each edge, in r²SCAN, along the three principal axes of that side's conductivity. Thick lines are the band at the edge, and thin ones any of the next three that come into view. The two panels have their own scales.

The band at the holes' edge, in eV from that edge, through k = (0, 0, 0):

| Distance (Å⁻¹) | Along [1 −1 2] | Along [−1 2 0] | Along (0.89, 0.20, −0.42) |
| --- | --- | --- | --- |
| −0.24 | −0.0607 | −0.0429 | −0.0202 |
| −0.22 | −0.0533 | −0.0387 | −0.0176 |
| −0.20 | −0.0452 | −0.0343 | −0.0151 |
| −0.18 | −0.0374 | −0.0295 | −0.0127 |
| −0.16 | −0.0301 | −0.0247 | −0.0103 |
| −0.14 | −0.0234 | −0.0198 | −0.0081 |
| −0.12 | −0.0174 | −0.0152 | −0.0061 |
| −0.10 | −0.0122 | −0.0110 | −0.0043 |
| −0.08 | −0.0079 | −0.0072 | −0.0028 |
| −0.06 | −0.0044 | −0.0042 | −0.0016 |
| −0.04 | −0.0020 | −0.0019 | −0.0007 |
| −0.02 | −0.0005 | −0.0005 | −0.0002 |
| 0.00 | 0.0000 | 0.0000 | 0.0000 |
| 0.02 | −0.0005 | −0.0005 | −0.0002 |
| 0.04 | −0.0020 | −0.0019 | −0.0007 |
| 0.06 | −0.0044 | −0.0042 | −0.0016 |
| 0.08 | −0.0079 | −0.0072 | −0.0028 |
| 0.10 | −0.0122 | −0.0110 | −0.0043 |
| 0.12 | −0.0174 | −0.0152 | −0.0061 |
| 0.14 | −0.0234 | −0.0198 | −0.0081 |
| 0.16 | −0.0301 | −0.0247 | −0.0103 |
| 0.18 | −0.0374 | −0.0295 | −0.0127 |
| 0.20 | −0.0452 | −0.0343 | −0.0151 |
| 0.22 | −0.0533 | −0.0387 | −0.0176 |
| 0.24 | −0.0607 | −0.0429 | −0.0202 |

Its rise is its mean move away from the gap at ±0.04 Å⁻¹, and a parabola has m/mₑ = 3.81 eV Å² × k² over that rise. These masses are the fitted series' at this one point, and the next section's average over all the warm carriers.

| Along | Rise (meV) | Mass (mₑ) |
| --- | --- | --- |
| [1 −1 2] | 2.00 | 3.0 |
| [−1 2 0] | 1.90 | 3.2 |
| (0.89, 0.20, −0.42) | 0.70 | 8.7 |

The band at the electrons' edge, in eV from that edge, through k = (0, 0, 0):

| Distance (Å⁻¹) | Along (−0.67, −0.75, −0.02) | Along [−2 1 0] | Along [−1 −1 2] |
| --- | --- | --- | --- |
| −0.24 | 0.4434 | 0.4106 | 0.0853 |
| −0.22 | 0.3875 | 0.3605 | 0.0788 |
| −0.20 | 0.3303 | 0.3090 | 0.0710 |
| −0.18 | 0.2742 | 0.2580 | 0.0620 |
| −0.16 | 0.2212 | 0.2093 | 0.0524 |
| −0.14 | 0.1726 | 0.1641 | 0.0425 |
| −0.12 | 0.1292 | 0.1231 | 0.0328 |
| −0.10 | 0.0913 | 0.0870 | 0.0238 |
| −0.08 | 0.0592 | 0.0565 | 0.0158 |
| −0.06 | 0.0336 | 0.0321 | 0.0091 |
| −0.04 | 0.0150 | 0.0144 | 0.0041 |
| −0.02 | 0.0038 | 0.0036 | 0.0011 |
| 0.00 | 0.0000 | 0.0000 | 0.0000 |
| 0.02 | 0.0038 | 0.0036 | 0.0011 |
| 0.04 | 0.0150 | 0.0144 | 0.0041 |
| 0.06 | 0.0336 | 0.0321 | 0.0091 |
| 0.08 | 0.0592 | 0.0565 | 0.0158 |
| 0.10 | 0.0913 | 0.0870 | 0.0238 |
| 0.12 | 0.1292 | 0.1231 | 0.0328 |
| 0.14 | 0.1726 | 0.1641 | 0.0425 |
| 0.16 | 0.2212 | 0.2093 | 0.0524 |
| 0.18 | 0.2742 | 0.2580 | 0.0620 |
| 0.20 | 0.3303 | 0.3090 | 0.0710 |
| 0.22 | 0.3875 | 0.3605 | 0.0788 |
| 0.24 | 0.4434 | 0.4106 | 0.0853 |

Its rises and masses are found in the same way.

| Along | Rise (meV) | Mass (mₑ) |
| --- | --- | --- |
| (−0.67, −0.75, −0.02) | 15.00 | 0.41 |
| [−2 1 0] | 14.40 | 0.42 |
| [−1 −1 2] | 4.10 | 1.5 |

### Effective masses

The mass that counts for conduction averages over every valley and band that the carriers occupy. With one time τ between collisions, σ = ne²τ/m, so the calculated σ/τ and n give the tensor 1/m without any knowledge of τ.

For holes at 300 K, BoltzTraP2 returned these densities and conductivities, with σ/τ in 10¹⁶ S/(m s):

| Fermi level into the band (eV) | Holes per cm³ | xx | xy | xz | yy | yz | zz |
| --- | --- | --- | --- | --- | --- | --- | --- |
| −0.270 | 1.29×10¹⁶ | 0.0019 | −0.0002 | 0.0013 | 0.0026 | 0.0002 | 0.0041 |
| −0.250 | 2.79×10¹⁶ | 0.0041 | −0.0005 | 0.0029 | 0.0057 | 0.0004 | 0.0090 |
| −0.230 | 6.04×10¹⁶ | 0.0088 | −0.0011 | 0.0063 | 0.0123 | 0.0009 | 0.0195 |
| −0.210 | 1.31×10¹⁷ | 0.0191 | −0.0024 | 0.0136 | 0.0266 | 0.0019 | 0.0422 |
| −0.190 | 2.84×10¹⁷ | 0.0414 | −0.0051 | 0.0296 | 0.0576 | 0.0042 | 0.0914 |
| −0.170 | 6.15×10¹⁷ | 0.0898 | −0.0112 | 0.0641 | 0.1249 | 0.0091 | 0.1981 |
| −0.150 | 1.33×10¹⁸ | 0.1944 | −0.0241 | 0.1388 | 0.2704 | 0.0197 | 0.4290 |
| −0.130 | 2.89×10¹⁸ | 0.4207 | −0.0522 | 0.3003 | 0.5849 | 0.0427 | 0.9285 |
| −0.110 | 6.24×10¹⁸ | 0.9081 | −0.1124 | 0.6485 | 1.2622 | 0.0927 | 2.0054 |
| −0.090 | 1.35×10¹⁹ | 1.9511 | −0.2403 | 1.3938 | 2.7095 | 0.2013 | 4.3136 |
| −0.070 | 2.89×10¹⁹ | 4.1502 | −0.5058 | 2.9673 | 5.7530 | 0.4385 | 9.1977 |
| −0.050 | 6.14×10¹⁹ | 8.6481 | −1.0312 | 6.1936 | 11.9421 | 0.9585 | 19.2608 |

Between those rows, the 1.0×10¹⁷ holes per cm³ of a net doping of 10¹⁷ have this σ/τ, in the same unit:

```
    0.014598    -0.001815     0.010421
   -0.001815     0.020305     0.001475
    0.010421     0.001475     0.032207
```

Dividing by ne²/mₑ = 0.2818, also in that unit, gives 1/m in 1/mₑ:

```
    0.05181    -0.00644     0.03698
   -0.00644     0.07206     0.00523
    0.03698     0.00523     0.11429
```

Its principal masses are 7.6 along [1 −1 2], 14 along [−1 2 0] and over 30 along (0.89, 0.20, −0.42). The conductivity mass of grains side by side is their harmonic mean, 12.6 mₑ. The Fermi level lies 0.217 eV from the edge, inside the gap, where one parabolic band of free electrons would hold 5.68×10¹⁵ per cm³. The density-of-states mass is therefore (1.00×10¹⁷/5.68×10¹⁵)^(2/3) = 6.77 mₑ.

With four different tenths of the k-points left out of the fit, though never the two at the edges, the conductivity mass is 12.58, 12.60, 12.69 and 12.60. Its largest change, 0.090 mₑ, is taken as the error from the sampling.

For electrons at 300 K, BoltzTraP2 returned these densities and conductivities, with σ/τ in 10¹⁶ S/(m s):

| Fermi level into the band (eV) | Electrons per cm³ | xx | xy | xz | yy | yz | zz |
| --- | --- | --- | --- | --- | --- | --- | --- |
| −0.180 | 1.35×10¹⁶ | 0.0870 | 0.0019 | 0.0024 | 0.0875 | 0.0001 | 0.0169 |
| −0.160 | 2.93×10¹⁶ | 0.1885 | 0.0042 | 0.0053 | 0.1897 | 0.0003 | 0.0366 |
| −0.140 | 6.35×10¹⁶ | 0.4084 | 0.0091 | 0.0114 | 0.4108 | 0.0007 | 0.0793 |
| −0.120 | 1.37×10¹⁷ | 0.8836 | 0.0198 | 0.0246 | 0.8889 | 0.0014 | 0.1715 |
| −0.100 | 2.97×10¹⁷ | 1.9083 | 0.0427 | 0.0531 | 1.9196 | 0.0031 | 0.3700 |
| −0.080 | 6.38×10¹⁷ | 4.1033 | 0.0918 | 0.1140 | 4.1277 | 0.0066 | 0.7940 |
| −0.060 | 1.36×10¹⁸ | 8.7451 | 0.1958 | 0.2419 | 8.7968 | 0.0140 | 1.6845 |
| −0.040 | 2.85×10¹⁸ | 18.3090 | 0.4103 | 0.5021 | 18.4160 | 0.0291 | 3.4938 |
| −0.020 | 5.79×10¹⁸ | 37.0941 | 0.8325 | 0.9999 | 37.3061 | 0.0580 | 6.9482 |
| 0.000 | 1.12×10¹⁹ | 71.2589 | 1.6022 | 1.8623 | 71.6500 | 0.1080 | 12.8990 |
| +0.020 | 2.01×10¹⁹ | 127.3800 | 2.8685 | 3.1633 | 128.0320 | 0.1817 | 21.7725 |
| +0.040 | 3.34×10¹⁹ | 210.1660 | 4.7410 | 4.8330 | 211.1190 | 0.2687 | 32.9278 |
| +0.060 | 5.15×10¹⁹ | 321.4140 | 7.2761 | 6.6433 | 322.5880 | 0.3439 | 44.6426 |
| +0.080 | 7.46×10¹⁹ | 460.2660 | 10.4972 | 8.3021 | 461.3550 | 0.3808 | 54.8657 |

Between those rows, the 1.0×10¹⁷ electrons per cm³ of a net doping of 10¹⁷ have this σ/τ, in the same unit:

```
    0.6431     0.0144     0.0179
    0.0144     0.6469     0.0010
    0.0179     0.0010     0.1249
```

Dividing by ne²/mₑ = 0.2818, also in that unit, gives 1/m in 1/mₑ:

```
    2.282     0.051     0.064
    0.051     2.296     0.004
    0.064     0.004     0.443
```

Its principal masses are 0.43 along (0.67, 0.75, 0.02), 0.45 along [2 −1 0] and 2.3 along [−1 −1 2]. The conductivity mass of grains side by side is their harmonic mean, 0.598 mₑ. The Fermi level lies 0.128 eV from the edge, inside the gap, where one parabolic band of free electrons would hold 1.75×10¹⁷ per cm³. The density-of-states mass is therefore (1.00×10¹⁷/1.75×10¹⁷)^(2/3) = 0.687 mₑ.

With four different tenths of the k-points left out of the fit, though never the two at the edges, the conductivity mass is 0.5977, 0.5979, 0.5974 and 0.5974. Its largest change, 4.3×10⁻⁴ mₑ, is taken as the error from the sampling. BoltzTraP2's four fits and sums, for both carriers, took 23 s on 4 CPUs (AMD EPYC).

Hotter carriers reach further from the edge, where a band is no longer a parabola and other valleys begin:

| Carriers | T (K) | Lightest | Middle | Heaviest | Conductivity mass | Density-of-states mass |
| --- | --- | --- | --- | --- | --- | --- |
| holes | 300 | 7.60 | 13.6 | over 30 | 12.6 | 6.77 |
| holes | 600 | 13.9 | 26.5 | over 30 | 23.2 | 6.46 |
| holes | 900 | 19.4 | over 30 | over 30 | over 30 | 5.89 |
| electrons | 300 | 0.427 | 0.447 | 2.27 | 0.598 | 0.687 |
| electrons | 600 | 0.452 | 0.475 | 3.83 | 0.656 | 0.732 |
| electrons | 900 | 0.487 | 0.515 | 5.77 | 0.720 | 0.748 |

### The undoped crystal

A band holds carriers as N = 2(m kT/2πħ²)^(3/2) levels at its edge would, with m the density-of-states mass above. Heat then excites nᵢ = √(N_c N_v) exp(−E_g/2kT) of each kind. The gap is 1.944 + 2.490 = 4.434 eV, with the correction from the dielectric-dependent hybrid of r²SCAN, and is kept at its value for atoms at rest. Hybrids differ in how much exact exchange they mix in, and so in the gap. In the calculation of this polymorph's optics, HSE06 widens it by 3.120 − 1.904 = 1.216 eV. That would multiply nᵢ at 300 K by exp((2.490 − 1.216) eV/2kT), which is about 5.0×10¹⁰, and shows how uncertain nᵢ is.

| T (K) | N_c (per cm³) | N_v (per cm³) | E_g/2kT | nᵢ (per cm³) | Fermi level above the valence top (eV) |
| --- | --- | --- | --- | --- | --- |
| 300 | 1.43×10¹⁹ | 4.42×10²⁰ | 85.77 | 4.50×10⁻¹⁸ | 2.262 |
| 600 | 4.44×10¹⁹ | 1.17×10²¹ | 42.88 | 54.1 | 2.302 |
| 900 | 8.44×10¹⁹ | 1.86×10²¹ | 28.59 | 1.52×10⁸ | 2.337 |

### The Hall effect

With one kind of carrier alone, a Hall measurement gives n/r in place of the carriers' density n. With one time between collisions, the factor r is 1 for a single parabolic band, and departs from it where bands are warped or where light and heavy carriers conduct together. The sums were taken on a mesh of 99×55×45. For each carrier, S is the sum of v²(−∂f/∂E) along an axis, in 1/mₑ, and A is that of the slopes times the band's curvature in the plane of two axes, in 1/mₑ². For a field along axis 3, r₃ = A₁₂/(S₁S₂), and likewise for the others. None is given where the carriers would have to move along an axis with a mass over 3, since they would hop. A time that changes with energy would raise r. The fit and these sums took 16 s on 16 CPUs (AMD EPYC).

For electrons, axes 1, 2 and 3 lie along (−0.67, −0.75, −0.02), [−2 1 0] and [−1 −1 2].

| T (K) | Per cm³ | S₁ | S₂ | S₃ | A₂₃ | A₁₃ | A₁₂ | r₁ | r₂ | r₃ |
| --- | --- | --- | --- | --- | --- | --- | --- | --- | --- | --- |
| 300 | 10¹⁷ | 2.341 | 2.239 | 0.4407 | 0.9971 | 1.045 | 5.247 | 1.01 | 1.01 | 1.00 |
| 300 | 10¹⁹ | 2.325 | 2.223 | 0.4115 | 0.9250 | 0.9702 | 5.176 | 1.01 | 1.01 | 1.00 |
| 300 | 10²⁰ | 2.215 | 2.115 | 0.2191 | 0.4664 | 0.4956 | 4.691 | 1.01 | 1.02 | 1.00 |
| 600 | 10¹⁷ | 2.210 | 2.105 | 0.2614 | 0.5691 | 0.6028 | 4.680 | 1.03 | 1.04 | 1.01 |
| 600 | 10¹⁹ | 2.200 | 2.095 | 0.2489 | 0.5393 | 0.5720 | 4.640 | 1.03 | 1.05 | 1.01 |
| 600 | 10²⁰ | 2.124 | 2.016 | 0.1632 | 0.3374 | 0.3638 | 4.315 | 1.03 | 1.05 | 1.01 |
| 900 | 10¹⁷ | 2.053 | 1.943 | 0.1741 | 0.3638 | 0.3913 | 4.123 | 1.08 | 1.10 | 1.03 |
| 900 | 10¹⁹ | 2.045 | 1.934 | 0.1680 | 0.3495 | 0.3766 | 4.091 | 1.08 | 1.10 | 1.03 |
| 900 | 10²⁰ | 1.966 | 1.852 | 0.1237 | 0.2454 | 0.2695 | 3.808 | 1.08 | 1.11 | 1.05 |

### Limits

A mass's error bar is its largest change when a tenth of the k-points is left out of the fit. That covers the sampling alone, and not the functional or the model. Spin–orbit coupling is left out of S5, though heavy elements make up much of a band edge in the run that relaxed the cell, so that side's mass is uncertain. No Boltzmann mobility is given for holes. The holes' conductivity mass is over 3 electron masses, so they would go only about an atomic spacing between collisions, and band transport doesn't describe them. No Boltzmann mobility is given for electrons. It would need the static permittivity and the elastic constants of this cell from DFT. Whether the crystal can be doped is a question for its defects.

## Thermoelectric transport in In3Ag3N4O16 (S5)

The bands are VASP's, in r²SCAN, with a Hubbard U where the polymorph has one.

The values are those of state S5, which stands for the polymorph. The bands, and any rates of scattering, are those of the calculation of the carriers.

### From the bands alone

The Seebeck coefficient S is the mean entropy that a carrier takes with it, over its charge. It depends on how the time between collisions changes with energy, and not on its size, so with few carriers, all of one kind, the bands nearly settle it. Rigid bands are filled to each doping. Two simple models show how much it hangs on the scattering: one time for all carriers, and a rate in proportion to the density of states, as sound waves give. σ/τ is the conductivity for each second of that one time. A mean S is tr(σS)/tr σ, in which each direction counts by its conductivity, so off-diagonal terms can put it outside the three entries shown. The second model's rate can turn the sign of S, which is that model's doing and no prediction. Where heat excites about as many carriers as the doping gives, electrons and holes cancel in S, which then hangs on the gap and on the ratio of their times.

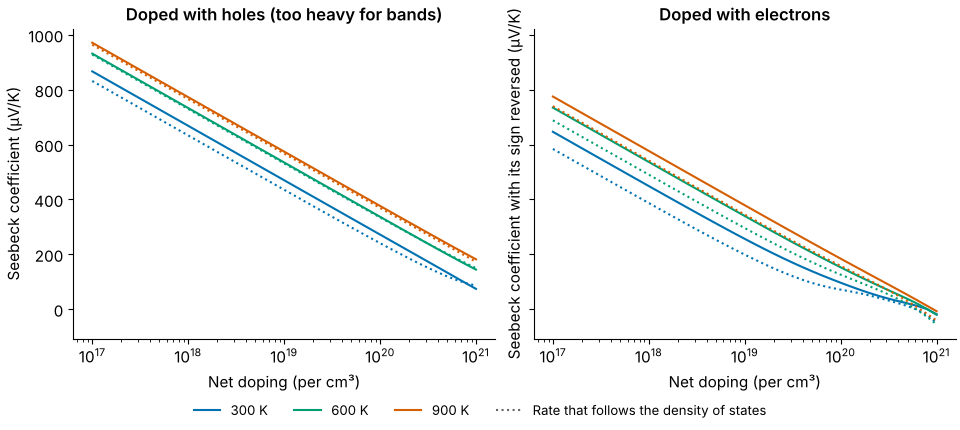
The Seebeck coefficient of In3Ag3N4O16 (S5) from its bands alone, for grains side by side. Solid lines give every carrier the same time between collisions, and dotted ones a rate of scattering in proportion to the density of states. Where the carriers are too heavy for bands, the values are only formal.

With holes, which are too heavy for band transport, so that these are formal values, BoltzTraP2's sums give the following, with S in μV/K:

| T (K) | Net doping per cm³ | Fermi level into the band (eV) | S xx | S yy | S zz | Mean S | Mean S in the second model | σ/τ (S/(m s)) |
| --- | --- | --- | --- | --- | --- | --- | --- | --- |
| 300 | 10¹⁷ | −0.217 | +870 | +851 | +877 | +867 | +832 | 2.24×10¹⁴ |
| 300 | 3×10¹⁷ | −0.189 | +775 | +756 | +783 | +772 | +737 | 6.71×10¹⁴ |
| 300 | 10¹⁸ | −0.157 | +672 | +652 | +679 | +668 | +633 | 2.24×10¹⁵ |
| 300 | 3×10¹⁸ | −0.129 | +577 | +558 | +584 | +574 | +539 | 6.70×10¹⁵ |
| 300 | 10¹⁹ | −0.098 | +473 | +454 | +481 | +470 | +435 | 2.22×10¹⁶ |
| 300 | 3×10¹⁹ | −0.069 | +379 | +359 | +386 | +375 | +342 | 6.60×10¹⁶ |
| 300 | 10²⁰ | −0.037 | +276 | +255 | +282 | +272 | +241 | 2.11×10¹⁷ |
| 300 | 3×10²⁰ | −0.005 | +185 | +160 | +186 | +178 | +155 | 5.69×10¹⁷ |
| 300 | 10²¹ | +0.037 | +93 | +55 | +77 | +74 | +86 | 1.32×10¹⁸ |
| 600 | 10¹⁷ | −0.484 | +961 | +926 | +921 | +932 | +928 | 1.22×10¹⁴ |
| 600 | 3×10¹⁷ | −0.427 | +867 | +831 | +827 | +837 | +833 | 3.65×10¹⁴ |
| 600 | 10¹⁸ | −0.365 | +763 | +727 | +723 | +733 | +730 | 1.21×10¹⁵ |
| 600 | 3×10¹⁸ | −0.308 | +668 | +633 | +628 | +639 | +635 | 3.64×10¹⁵ |
| 600 | 10¹⁹ | −0.246 | +565 | +529 | +525 | +535 | +531 | 1.21×10¹⁶ |
| 600 | 3×10¹⁹ | −0.189 | +470 | +434 | +430 | +440 | +437 | 3.62×10¹⁶ |
| 600 | 10²⁰ | −0.125 | +367 | +331 | +326 | +337 | +334 | 1.18×10¹⁷ |
| 600 | 3×10²⁰ | −0.065 | +275 | +238 | +230 | +243 | +243 | 3.36×10¹⁷ |
| 600 | 10²¹ | +0.010 | +181 | +145 | +123 | +144 | +150 | 9.45×10¹⁷ |
| 900 | 10¹⁷ | −0.763 | +1000 | +979 | +948 | +971 | +964 | 9.10×10¹³ |
| 900 | 3×10¹⁷ | −0.677 | +906 | +885 | +854 | +877 | +869 | 2.73×10¹⁴ |
| 900 | 10¹⁸ | −0.584 | +802 | +781 | +750 | +773 | +766 | 9.10×10¹⁴ |
| 900 | 3×10¹⁸ | −0.499 | +707 | +686 | +655 | +678 | +671 | 2.73×10¹⁵ |
| 900 | 10¹⁹ | −0.405 | +603 | +583 | +552 | +574 | +567 | 9.08×10¹⁵ |
| 900 | 3×10¹⁹ | −0.320 | +509 | +488 | +457 | +480 | +473 | 2.72×10¹⁶ |
| 900 | 10²⁰ | −0.225 | +405 | +385 | +353 | +376 | +369 | 8.95×10¹⁶ |
| 900 | 3×10²⁰ | −0.136 | +311 | +292 | +257 | +282 | +275 | 2.60×10¹⁷ |
| 900 | 10²¹ | −0.029 | +210 | +197 | +151 | +182 | +173 | 7.85×10¹⁷ |

With four different tenths of the k-points left out of the fit, the mean S at 300 K and 10¹⁹ holes per cm³ is +469.8, +470.0, +469.4 and +469.9.

With electrons, BoltzTraP2's sums give the following, with S in μV/K:

| T (K) | Net doping per cm³ | Fermi level into the band (eV) | S xx | S yy | S zz | Mean S | Mean S in the second model | σ/τ (S/(m s)) |
| --- | --- | --- | --- | --- | --- | --- | --- | --- |
| 300 | 10¹⁷ | −0.128 | −651 | −650 | −606 | −647 | −584 | 4.72×10¹⁵ |
| 300 | 3×10¹⁷ | −0.100 | −556 | −556 | −512 | −552 | −490 | 1.41×10¹⁶ |
| 300 | 10¹⁸ | −0.068 | −453 | −452 | −408 | −449 | −387 | 4.71×10¹⁶ |
| 300 | 3×10¹⁸ | −0.039 | −360 | −359 | −314 | −355 | −295 | 1.41×10¹⁷ |
| 300 | 10¹⁹ | −0.003 | −261 | −260 | −213 | −256 | −199 | 4.66×10¹⁷ |
| 300 | 3×10¹⁹ | +0.036 | −177 | −177 | −124 | −173 | −123 | 1.37×10¹⁸ |
| 300 | 10²⁰ | +0.098 | −100 | −99 | −36 | −96 | −71 | 4.27×10¹⁸ |
| 300 | 3×10²⁰ | +0.211 | −42 | −41 | +2 | −40 | −34 | 1.15×10¹⁹ |
| 300 | 10²¹ | +0.489 | +8 | +32 | +8 | +19 | +49 | 1.94×10¹⁹ |
| 600 | 10¹⁷ | −0.315 | −740 | −738 | −670 | −735 | −688 | 4.30×10¹⁵ |
| 600 | 3×10¹⁷ | −0.258 | −645 | −643 | −575 | −640 | −594 | 1.29×10¹⁶ |
| 600 | 10¹⁸ | −0.196 | −541 | −540 | −471 | −536 | −490 | 4.30×10¹⁶ |
| 600 | 3×10¹⁸ | −0.138 | −447 | −445 | −377 | −442 | −396 | 1.29×10¹⁷ |
| 600 | 10¹⁹ | −0.073 | −344 | −343 | −273 | −340 | −296 | 4.27×10¹⁷ |
| 600 | 3×10¹⁹ | −0.009 | −252 | −251 | −180 | −248 | −209 | 1.26×10¹⁸ |
| 600 | 10²⁰ | +0.078 | −156 | −154 | −81 | −152 | −126 | 4.04×10¹⁸ |
| 600 | 3×10²⁰ | +0.205 | −75 | −72 | −11 | −72 | −57 | 1.09×10¹⁹ |
| 600 | 10²¹ | +0.464 | +10 | +34 | +8 | +21 | +56 | 1.82×10¹⁹ |
| 900 | 10¹⁷ | −0.523 | −780 | −777 | −707 | −775 | −740 | 3.92×10¹⁵ |
| 900 | 3×10¹⁷ | −0.437 | −685 | −682 | −613 | −681 | −645 | 1.17×10¹⁶ |
| 900 | 10¹⁸ | −0.344 | −581 | −578 | −509 | −577 | −542 | 3.91×10¹⁶ |
| 900 | 3×10¹⁸ | −0.258 | −487 | −484 | −414 | −482 | −447 | 1.17×10¹⁷ |
| 900 | 10¹⁹ | −0.162 | −383 | −380 | −311 | −379 | −345 | 3.89×10¹⁷ |
| 900 | 3×10¹⁹ | −0.071 | −289 | −286 | −216 | −285 | −253 | 1.15×10¹⁸ |
| 900 | 10²⁰ | +0.043 | −188 | −184 | −115 | −184 | −158 | 3.70×10¹⁸ |
| 900 | 3×10²⁰ | +0.187 | −98 | −92 | −34 | −94 | −73 | 9.82×10¹⁸ |
| 900 | 10²¹ | +0.428 | −2 | +19 | −4 | +8 | +41 | 1.67×10¹⁹ |

With four different tenths of the k-points left out of the fit, the mean S at 300 K and 10¹⁹ electrons per cm³ is −256.4, −256.4, −256.3 and −256.2.

### Limits

The error bar on a Seebeck coefficient from the bands alone is its largest change when a tenth of the k-points is left out of the fit. That covers the sampling alone, and not the functional or the model. Spin–orbit coupling is left out of S5, though heavy elements make up much of a band edge in the run that relaxed the cell, so that side's mass is uncertain. No power factor is given for holes. The holes' conductivity mass is over 3 electron masses, so they would go only about an atomic spacing between collisions, and band transport doesn't describe them. No power factor is given for electrons. It would need the static permittivity and the elastic constants of this cell from DFT. The holes are so heavy that they may hop, and the Seebeck coefficient of a band then doesn't apply. The bands are taken as rigid, and as they are at 0 K. Whether the crystal can be doped so far, or survives these temperatures, isn't decided here.
